# Simulated properties of Al5Bi2Cl21, polymorph F3

The nominal charges in Al5Bi2Cl21 are Al +3, Bi +3 and Cl -1. A structure search gave the polymorphs and their orderings their names. “The learned potential” is the interatomic potential of that search. Our DFT code, like VASP, is a plane-wave DFT code. These logs supplement a report on the compound, whose other calculations supply the inputs that aren't derived here.

F3-2, an ordering of polymorph F3, as relaxed in r²SCAN+rVV10 with no U, in fractional coordinates:
C2; a 19.121, b 10.673, c 15.669, α 90.0, β 120.2, γ 90.0
Al 4c 0.067 0.091 0.869
Al 4c 0.134 0.245 0.731
Al 2a 0.000 0.592 0.000
Al 4c 0.063 0.769 0.867
Al 4c 0.204 0.109 0.591
Al 2a 0.000 0.264 0.000
Bi 4c 0.122 0.591 0.704
Bi 4c 0.208 0.766 0.549
Cl 4c 0.970 0.246 0.837
Cl 4c 0.232 0.099 0.754
Cl 4c 0.229 0.404 0.774
Cl 4c 0.166 0.237 0.895
Cl 4c 0.039 0.091 0.706
Cl 4c 0.973 0.934 0.838
Cl 4c 0.704 0.269 0.370
Cl 4c 0.970 0.391 0.312
Cl 4c 0.897 0.248 0.433
Cl 4c 0.693 0.967 0.376
Cl 4c 0.402 0.244 0.970
Cl 4c 0.162 0.621 0.892
Cl 4c 0.159 0.927 0.910
Cl 4c 0.968 0.611 0.837
Cl 4c 0.407 0.928 0.961
Cl 4c 0.901 0.581 0.486
Cl 4c 0.893 0.948 0.456
Cl 4c 0.167 0.119 0.424
Cl 4c 0.600 0.615 0.032
Cl 4c 0.019 0.774 0.700
Cl 4c 0.251 0.735 0.740
Al has 6 Cl at 2.31–2.35 Å; Bi has 6 Cl at 2.67–2.78 Å.
By those neighbours, the Al polyhedra share edges with one another and form chains; the Bi polyhedra share edges with one another and form isolated groups. All the bonds between cations and anions together form sheets.

F3-1, one ordering of polymorph F3, as relaxed in r²SCAN+rVV10 with no U, in fractional coordinates:
P-1; a 10.561, b 11.645, c 13.907, α 70.6, β 68.0, γ 63.2
Al 2i 0.487 0.394 0.805
Al 2i 0.269 0.658 0.664
Al 2i 0.051 0.133 0.935
Al 2i 0.814 0.392 0.799
Al 2i 0.620 0.868 0.065
Bi 2i 0.324 0.973 0.513
Bi 2i 0.924 0.683 0.631
Cl 2i 0.424 0.250 0.764
Cl 2i 0.326 0.806 0.704
Cl 2i 0.021 0.797 0.711
Cl 2i 0.245 0.544 0.838
Cl 2i 0.510 0.512 0.632
Cl 2i 0.733 0.257 0.765
Cl 2i 0.990 0.986 0.895
Cl 2i 0.868 0.549 0.830
Cl 2i 0.565 0.521 0.850
Cl 2i 0.807 0.280 0.973
Cl 2i 0.060 0.251 0.764
Cl 2i 0.303 0.006 0.886
Cl 2i 0.302 0.761 0.488
Cl 2i 0.149 0.512 0.379
Cl 2i 0.794 0.482 0.380
Cl 2i 0.040 0.129 0.557
Cl 2i 0.345 0.128 0.314
Cl 2i 0.623 0.851 0.437
Cl 2i 0.561 0.721 0.024
Cl 2i 0.129 0.260 0.982
Cl 2i 0.372 0.012 0.104
Al has 6 Cl at 2.29–2.35 Å; Bi has 6 Cl at 2.66–2.83 Å.
By those neighbours, the Al polyhedra share edges with one another and form chains; the Bi polyhedra share edges with one another and form isolated groups. All the bonds between cations and anions together form sheets.

A calculation below may use another cell or other axes, or relax the structure again.

## Thermal expansion and heat capacity of polymorph F3

The phonons here are calculated in the learned interatomic potential that was used for the structure search.

A harmonic crystal doesn't expand. A real one does because its frequencies change with strain, so that straining it can lower the phonons' free energy at the cost of some elastic energy. Two routes are taken. The first expands to first order about the static structure, which gives every direction. The second finds the least of the free energy over several volumes, which also gives the bulk modulus against temperature, but it keeps the static shape of the cell at each volume. Neither includes the change of frequency that the phonons' own amplitudes bring.

Polymorph F3 is an ensemble of orderings. The values are for ordering F3-2 (C2, 56 atoms) and ordering F3-1 (P-1, 56 atoms), which stand for 73% and 24% of its weight at 300 K, each for itself and for any uncalculated orderings that are assigned to it. Its values are their averages with those weights, scaled to add up to one, at every temperature, and a spread is their weighted standard deviation. Each is a periodic ordering, so disorder within a crystal isn't included.

### Ordering F3-2

The ordering (C2, 56 atoms) was taken from DFT and relaxed again in the learned potential, since phonons need a structure at rest in the forces that are used. Its volume went from 24.664 to 24.455 Å³ per atom, a change of −0.8%, and the furthest that an atom moved within the cell was 0.035 Å. The conventional cell is then a = 19.095, b = 10.643 and c = 15.605 Å, with α = 90.0°, β = 120.3° and γ = 90.0°.

The force constants come from moving each of the 56 atoms of the primitive cell by ±0.02 Å along three axes, in a supercell of 224 atoms whose shortest repeat is 18.9 Å. On a mesh of 8×8×6 wave vectors, which avoids Γ, the frequencies reach 14.15 THz and average 6.14 THz. As interpolated, the lowest is imaginary, at 0.02i THz, and the 0.02% of the modes that are imaginary or under 0.1 THz are left out of every sum.

The mesh's modes are spread as follows, per atom of the crystal. Each mode is divided among the elements by their shares of its kinetic energy.

| Frequency (THz) | All | Al | Cl | Bi |
| --- | --- | --- | --- | --- |
| 0.00 to 0.47 | 0.0163 | 0.0014 | 0.0088 | 0.0061 |
| 0.47 to 0.94 | 0.0948 | 0.0047 | 0.0425 | 0.0476 |
| 0.94 to 1.42 | 0.0950 | 0.0076 | 0.0537 | 0.0337 |
| 1.42 to 1.89 | 0.1042 | 0.0089 | 0.0748 | 0.0204 |
| 1.89 to 2.36 | 0.1219 | 0.0081 | 0.0868 | 0.0271 |
| 2.36 to 2.83 | 0.1066 | 0.0068 | 0.0808 | 0.0190 |
| 2.83 to 3.30 | 0.1664 | 0.0095 | 0.1405 | 0.0164 |
| 3.30 to 3.78 | 0.1618 | 0.0125 | 0.1409 | 0.0084 |
| 3.78 to 4.25 | 0.1328 | 0.0146 | 0.1138 | 0.0044 |
| 4.25 to 4.72 | 0.1457 | 0.0131 | 0.1289 | 0.0038 |
| 4.72 to 5.19 | 0.1147 | 0.0111 | 0.1006 | 0.0030 |
| 5.19 to 5.66 | 0.1300 | 0.0160 | 0.1120 | 0.0021 |
| 5.66 to 6.13 | 0.1808 | 0.0147 | 0.1638 | 0.0023 |
| 6.13 to 6.61 | 0.1417 | 0.0142 | 0.1237 | 0.0038 |
| 6.61 to 7.08 | 0.1475 | 0.0132 | 0.1287 | 0.0056 |
| 7.08 to 7.55 | 0.1407 | 0.0082 | 0.1295 | 0.0030 |
| 7.55 to 8.02 | 0.1462 | 0.0081 | 0.1359 | 0.0022 |
| 8.02 to 8.49 | 0.1385 | 0.0078 | 0.1288 | 0.0019 |
| 8.49 to 8.97 | 0.0256 | 0.0053 | 0.0202 | 0.0000 |
| 8.97 to 9.44 | 0.1798 | 0.0200 | 0.1595 | 0.0003 |
| 9.44 to 9.91 | 0.0858 | 0.0376 | 0.0473 | 0.0009 |
| 9.91 to 10.38 | 0.0472 | 0.0257 | 0.0212 | 0.0004 |
| 10.38 to 10.85 | 0.0578 | 0.0357 | 0.0216 | 0.0005 |
| 10.85 to 11.33 | 0.0489 | 0.0328 | 0.0156 | 0.0005 |
| 11.33 to 11.80 | 0.0370 | 0.0251 | 0.0117 | 0.0003 |
| 11.80 to 12.27 | 0.0789 | 0.0571 | 0.0215 | 0.0003 |
| 12.27 to 12.74 | 0.0615 | 0.0459 | 0.0155 | 0.0001 |
| 12.74 to 13.21 | 0.0635 | 0.0488 | 0.0146 | 0.0001 |
| 13.21 to 13.68 | 0.0200 | 0.0153 | 0.0047 | 0.0000 |
| 13.68 to 14.16 | 0.0083 | 0.0063 | 0.0020 | 0.0000 |

#### Heat capacity and entropy

With x = hν/kT, a mode adds k·x²eˣ/(eˣ − 1)² to the heat capacity, k[x/(eˣ − 1) − ln(1 − e⁻ˣ)] to the entropy, and hν/2 + kT ln(1 − e⁻ˣ) to the free energy. These are averaged over the mesh, and given per atom. The mean square frequency is 48.81 THz², which corresponds to a Debye temperature of (h/k)·√(5⟨ν²⟩/3) = 433 K.

| T (K) | Free energy (meV) | Energy (meV) | Entropy (k) | Cv (k) | Cv (J/(g K)) |
| --- | --- | --- | --- | --- | --- |
| 0 | 38.11 | 38.11 | 0.0000 | 0.0000 | 0.0000 |
| 30 | 37.89 | 38.49 | 0.2325 | 0.3815 | 0.0685 |
| 40 | 37.63 | 38.90 | 0.3677 | 0.5695 | 0.1022 |
| 50 | 37.25 | 39.48 | 0.5156 | 0.7634 | 0.1370 |
| 75 | 35.72 | 41.63 | 0.9149 | 1.2287 | 0.2205 |
| 100 | 33.31 | 44.71 | 1.3239 | 1.6186 | 0.2905 |
| 125 | 30.02 | 48.54 | 1.7190 | 1.9204 | 0.3446 |
| 150 | 25.92 | 52.93 | 2.0902 | 2.1468 | 0.3853 |
| 200 | 15.45 | 62.88 | 2.7524 | 2.4431 | 0.4384 |
| 250 | 2.34 | 73.81 | 3.3177 | 2.6147 | 0.4692 |
| 300 | −13.03 | 85.32 | 3.8044 | 2.7200 | 0.4881 |
| 350 | −30.36 | 97.20 | 4.2292 | 2.7883 | 0.5004 |
| 400 | −49.40 | 109.32 | 4.6047 | 2.8348 | 0.5087 |
| 450 | −69.98 | 121.61 | 4.9406 | 2.8676 | 0.5146 |
| 500 | −91.93 | 134.02 | 5.2441 | 2.8917 | 0.5189 |
| 600 | −139.47 | 159.09 | 5.7744 | 2.9237 | 0.5247 |
| 700 | −191.23 | 184.37 | 6.2266 | 2.9434 | 0.5282 |
| 800 | −246.62 | 209.79 | 6.6206 | 2.9563 | 0.5305 |
| 900 | −305.20 | 235.31 | 6.9693 | 2.9653 | 0.5321 |
| 1000 | −366.63 | 260.89 | 7.2821 | 2.9717 | 0.5333 |

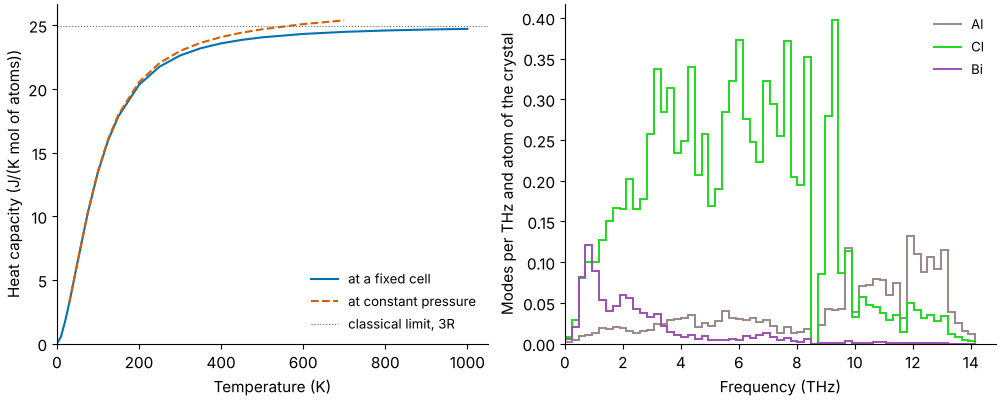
The lattice's heat capacity in ordering F3-2 (left), and the density of the phonons from which it comes, divided among the elements by their shares of each mode's kinetic energy (right). The curve at constant pressure ends before the strain from warming passes 1.7% in the mean or 3% in one direction.

#### Stiffness

The cell was strained by ±0.6% in each of the six Voigt directions, with shears as engineering strains, and its atoms were relaxed each time. x, y and z are the Cartesian axes in which the conventional cell's unit vectors are a = (1.000, 0.000, 0.000), b = (0.000, 1.000, 0.000), c = (−0.504, 0.000, 0.864). Stresses are in GPa, and positive in tension.

| Strain | xx | yy | zz | yz | xz | xy | Energy (meV/atom) | Largest shift (Å) |
| --- | --- | --- | --- | --- | --- | --- | --- | --- |
| +xx | 0.164 | 0.116 | 0.104 | 0.000 | −0.078 | 0.000 | 0.078 | 0.016 |
| −xx | −0.172 | −0.117 | −0.109 | 0.000 | 0.079 | 0.000 | 0.081 | 0.016 |
| +yy | 0.114 | 0.301 | 0.084 | 0.000 | −0.057 | 0.000 | 0.141 | 0.024 |
| −yy | −0.119 | −0.304 | −0.088 | 0.000 | 0.058 | 0.000 | 0.142 | 0.026 |
| +zz | 0.104 | 0.085 | 0.125 | 0.000 | −0.036 | 0.000 | 0.061 | 0.020 |
| −zz | −0.109 | −0.088 | −0.134 | 0.000 | 0.034 | 0.000 | 0.064 | 0.020 |
| +yz | 0.000 | 0.000 | −0.002 | 0.044 | 0.000 | −0.021 | 0.020 | 0.021 |
| −yz | 0.000 | 0.000 | −0.002 | −0.044 | 0.000 | 0.021 | 0.020 | 0.021 |
| +xz | −0.079 | −0.058 | −0.035 | 0.000 | 0.096 | 0.000 | 0.047 | 0.014 |
| −xz | 0.077 | 0.057 | 0.034 | 0.000 | −0.096 | 0.000 | 0.047 | 0.014 |
| +xy | 0.000 | 0.000 | −0.001 | −0.021 | 0.000 | 0.048 | 0.022 | 0.022 |
| −xy | 0.000 | 0.000 | −0.001 | 0.021 | 0.000 | −0.048 | 0.022 | 0.022 |

Each column of the stiffness is the difference between two such stresses over 0.012. So C₁₁ = (0.164 − (−0.172))/0.012 = 27.9 GPa. Making the matrix symmetric and giving it the relaxed structure's symmetry changes no entry by more than 0.1 GPa.

| C (GPa) | xx | yy | zz | yz | xz | xy |
| --- | --- | --- | --- | --- | --- | --- |
| xx | 27.9 | 19.4 | 17.7 | 0.0 | −13.1 | 0.0 |
| yy | 19.4 | 50.4 | 14.4 | 0.0 | −9.6 | 0.0 |
| zz | 17.7 | 14.4 | 21.6 | 0.0 | −5.8 | 0.0 |
| yz | 0.0 | 0.0 | 0.0 | 7.3 | 0.0 | −3.6 |
| xz | −13.1 | −9.6 | −5.8 | 0.0 | 16.0 | 0.0 |
| xy | 0.0 | 0.0 | 0.0 | −3.6 | 0.0 | 8.0 |

Its least eigenvalue is 4.0 GPa, so it resists every strain. Its inverse is the compliance S, and one over the sum of S's upper left nine entries is the static bulk modulus under even pressure, 15.1 GPa.

#### Grüneisen parameters

The force constants were calculated again in each of the twelve strained cells. A mode with eigenvector e and angular frequency ω then has γᵢ = −⟨e|∂D/∂εᵢ|e⟩/(2ω²) = −∂ln ω/∂εᵢ, where D is the dynamical matrix, and its volume parameter is the mean of γ along x, y and z. The optical modes at Γ are these. Each tensor is given the relaxed structure's symmetry, since a supercell can have less. Modes within 0.005 THz share their mean. No separate long-range electric term is added to the phonons, so the splitting of longitudinal from transverse optical modes is missing at Γ and rough near it.

| Mode | THz | Mostly | γ xx | γ yy | γ zz | γ volume |
| --- | --- | --- | --- | --- | --- | --- |
| 4 | 0.65 | Cl 49% | 6.70 | −4.40 | 0.72 | 1.01 |
| 5 | 0.86 | Bi 71% | 1.17 | 1.82 | 3.32 | 2.10 |
| 6 | 0.89 | Bi 49% | 0.66 | −2.03 | 2.37 | 0.33 |
| 7 | 0.93 | Cl 49% | −0.28 | 0.71 | 2.46 | 0.96 |
| 8 | 1.10 | Bi 55% | −0.45 | −0.29 | 0.99 | 0.08 |
| 9 | 1.19 | Cl 54% | 1.11 | 1.18 | 1.71 | 1.34 |
| 10 | 1.34 | Bi 54% | 0.61 | 0.52 | 1.69 | 0.94 |
| 11 | 1.40 | Cl 66% | 2.68 | −1.02 | 2.20 | 1.28 |
| 12 | 1.50 | Cl 66% | 0.21 | 0.64 | 2.11 | 0.98 |
| 13 | 1.63 | Cl 89% | 1.22 | 1.94 | 3.23 | 2.13 |
| 14 | 1.69 | Cl 71% | 2.30 | 0.95 | 3.06 | 2.10 |
| 15 | 1.74 | Cl 70% | 2.03 | 0.07 | 1.80 | 1.30 |
| 16 | 1.76 | Cl 61% | 0.86 | 0.39 | 0.66 | 0.63 |
| 17 | 1.86 | Cl 56% | 0.67 | 0.09 | 1.09 | 0.62 |
| 18 | 1.88 | Cl 69% | 2.32 | 0.99 | 1.84 | 1.72 |
| 19 | 1.92 | Cl 61% | 0.47 | 1.36 | 0.68 | 0.84 |
| 20 | 2.03 | Cl 71% | 1.15 | 0.17 | 1.27 | 0.86 |
| 21 | 2.06 | Cl 68% | 1.48 | 0.72 | 0.97 | 1.06 |
| 22 | 2.09 | Cl 82% | 1.30 | 1.30 | 1.71 | 1.44 |
| 23 | 2.17 | Cl 84% | 0.74 | 1.43 | 0.42 | 0.86 |
| 24 | 2.30 | Cl 93% | 2.51 | 0.44 | 0.99 | 1.31 |
| 25 | 2.36 | Cl 64% | 0.84 | 0.90 | 1.64 | 1.13 |
| 26 | 2.41 | Cl 65% | 0.66 | 0.84 | 1.11 | 0.87 |
| 27 | 2.61 | Cl 84% | 1.23 | 1.21 | 1.01 | 1.15 |
| 28 | 2.62 | Cl 76% | 0.84 | 0.67 | 0.76 | 0.75 |
| 29 | 2.65 | Cl 83% | 0.75 | −0.02 | 0.70 | 0.47 |
| 30 | 2.70 | Cl 75% | 1.17 | 1.45 | 1.00 | 1.21 |
| 31 | 2.89 | Cl 73% | 1.05 | 1.36 | 1.34 | 1.25 |
| 32 | 2.92 | Cl 87% | 0.92 | 1.50 | 1.18 | 1.20 |
| 33 | 2.95 | Cl 81% | 1.16 | 1.23 | 1.11 | 1.16 |
| 34 | 3.02 | Cl 93% | 0.98 | 1.92 | 1.42 | 1.44 |
| 35 | 3.06 | Cl 82% | 1.23 | 1.01 | 1.20 | 1.14 |
| 36 | 3.16 | Cl 87% | 0.60 | 1.59 | 0.68 | 0.96 |
| 37 | 3.21 | Cl 86% | 0.97 | 1.01 | 0.89 | 0.95 |
| 38 | 3.23 | Cl 89% | 0.90 | 1.60 | 0.98 | 1.16 |
| 39 | 3.24 | Cl 84% | 1.17 | 1.68 | 1.09 | 1.32 |
| 40 | 3.27 | Cl 65% | 0.54 | 1.20 | 0.55 | 0.76 |
| 41 | 3.40 | Cl 95% | 0.61 | 1.54 | 0.77 | 0.97 |
| 42 | 3.42 | Cl 81% | 1.07 | 0.75 | 0.94 | 0.92 |
| 43 | 3.44 | Cl 93% | 0.69 | 1.64 | 0.89 | 1.07 |
| 44 | 3.49 | Cl 90% | 1.61 | 0.93 | 1.09 | 1.21 |
| 45 | 3.58 | Cl 87% | 0.94 | 1.12 | 0.78 | 0.95 |
| 46 | 3.60 | Cl 92% | 0.90 | 1.35 | 0.65 | 0.97 |
| 47 | 3.67 | Cl 86% | 1.05 | 1.13 | 1.17 | 1.11 |
| 48 | 3.71 | Cl 81% | 0.90 | 0.86 | 0.77 | 0.84 |
| 49 | 3.80 | Cl 85% | 1.13 | 1.24 | 0.81 | 1.06 |
| 50 | 3.80 | Cl 89% | 1.13 | 1.24 | 0.81 | 1.06 |
| 51 | 3.90 | Cl 81% | 0.88 | 1.48 | 0.84 | 1.06 |
| 52 | 3.93 | Cl 89% | 0.80 | 1.34 | 0.66 | 0.93 |
| 53 | 4.08 | Cl 79% | 0.99 | 1.07 | 0.52 | 0.86 |
| 54 | 4.12 | Cl 86% | 0.97 | 1.11 | 0.74 | 0.94 |
| 55 | 4.17 | Cl 90% | 0.73 | 1.47 | 0.73 | 0.98 |
| 56 | 4.17 | Cl 92% | 0.73 | 1.47 | 0.73 | 0.98 |
| 57 | 4.21 | Cl 86% | 0.95 | 1.10 | 0.95 | 1.00 |
| 58 | 4.26 | Cl 92% | 1.17 | 1.41 | 0.85 | 1.14 |
| 59 | 4.36 | Cl 91% | 0.80 | 1.16 | 0.84 | 0.93 |
| 60 | 4.37 | Cl 87% | 0.66 | 1.30 | 0.79 | 0.91 |
| 61 | 4.51 | Cl 90% | 1.06 | 1.15 | 1.06 | 1.09 |
| 62 | 4.56 | Cl 90% | 0.85 | 1.14 | 0.71 | 0.90 |
| 63 | 4.63 | Cl 81% | 0.84 | 1.04 | 0.61 | 0.83 |
| 64 | 4.65 | Cl 86% | 0.80 | 0.95 | 0.89 | 0.88 |
| 65 | 4.72 | Cl 89% | 0.82 | 1.25 | 0.62 | 0.90 |
| 66 | 4.74 | Cl 92% | 0.88 | 1.55 | 0.88 | 1.10 |
| 67 | 4.89 | Cl 74% | 0.48 | 0.74 | 0.41 | 0.54 |
| 68 | 4.90 | Cl 93% | 1.14 | 1.24 | 0.96 | 1.11 |
| 69 | 4.99 | Cl 92% | 0.98 | 1.13 | 0.80 | 0.97 |
| 70 | 5.00 | Cl 84% | 0.98 | 1.13 | 0.80 | 0.97 |
| 71 | 5.19 | Cl 82% | 0.47 | 0.89 | 0.49 | 0.62 |
| 72 | 5.20 | Cl 87% | 0.88 | 0.93 | 0.79 | 0.86 |
| 73 | 5.36 | Cl 86% | 0.70 | 0.41 | 0.62 | 0.58 |
| 74 | 5.41 | Cl 88% | 0.46 | 0.64 | 0.53 | 0.54 |
| 75 | 5.43 | Cl 86% | 0.70 | 0.60 | 0.50 | 0.60 |
| 76 | 5.55 | Cl 88% | 0.59 | 0.87 | 0.53 | 0.67 |
| 77 | 5.64 | Cl 84% | 0.44 | 0.50 | 0.49 | 0.48 |
| 78 | 5.65 | Cl 89% | 0.40 | 0.74 | 0.48 | 0.54 |
| 79 | 5.73 | Cl 94% | 0.93 | 1.37 | 0.62 | 0.97 |
| 80 | 5.75 | Cl 93% | 0.76 | 1.24 | 0.59 | 0.86 |
| 81 | 5.85 | Cl 94% | 0.79 | 1.02 | 0.57 | 0.80 |
| 82 | 5.88 | Cl 94% | 0.74 | 1.23 | 0.50 | 0.82 |
| 83 | 5.89 | Cl 91% | 0.68 | 0.94 | 0.59 | 0.74 |
| 84 | 5.90 | Cl 88% | 0.58 | 1.06 | 0.48 | 0.71 |
| 85 | 5.95 | Cl 95% | 0.63 | 1.30 | 0.49 | 0.81 |
| 86 | 6.00 | Cl 93% | 0.44 | 1.42 | 0.49 | 0.78 |
| 87 | 6.07 | Cl 82% | 0.54 | 0.58 | 0.42 | 0.51 |
| 88 | 6.08 | Cl 95% | 0.67 | 0.93 | 0.75 | 0.78 |
| 89 | 6.15 | Cl 86% | 0.64 | 0.76 | 0.53 | 0.64 |
| 90 | 6.19 | Cl 89% | 0.58 | 0.87 | 0.47 | 0.64 |
| 91 | 6.21 | Cl 89% | 0.72 | 0.99 | 0.57 | 0.76 |
| 92 | 6.32 | Cl 86% | 0.70 | 0.87 | 0.48 | 0.68 |
| 93 | 6.39 | Cl 83% | 0.56 | 0.73 | 0.48 | 0.59 |
| 94 | 6.44 | Cl 87% | 0.47 | 0.82 | 0.30 | 0.53 |
| 95 | 6.45 | Cl 86% | 0.55 | 0.92 | 0.47 | 0.65 |
| 96 | 6.57 | Cl 87% | 0.61 | 1.08 | 0.66 | 0.78 |
| 97 | 6.64 | Cl 87% | 0.70 | 0.93 | 0.57 | 0.73 |
| 98 | 6.66 | Cl 82% | 0.39 | 0.53 | 0.53 | 0.48 |
| 99 | 6.72 | Cl 86% | 0.89 | 0.39 | 0.37 | 0.55 |
| 100 | 6.81 | Cl 80% | 0.34 | 0.64 | 0.25 | 0.41 |
| 101 | 6.85 | Cl 92% | 0.59 | 1.07 | 0.43 | 0.70 |
| 102 | 6.99 | Cl 84% | 0.56 | 0.37 | 0.44 | 0.46 |
| 103 | 7.03 | Cl 95% | 0.45 | 0.66 | 0.59 | 0.57 |
| 104 | 7.04 | Cl 87% | 0.42 | 0.70 | 0.28 | 0.47 |
| 105 | 7.04 | Cl 94% | 0.81 | 0.77 | 0.65 | 0.74 |
| 106 | 7.11 | Cl 89% | 0.43 | 0.54 | 0.37 | 0.45 |
| 107 | 7.12 | Cl 88% | 0.66 | 0.68 | 0.60 | 0.65 |
| 108 | 7.26 | Cl 93% | 0.57 | 0.53 | 0.43 | 0.51 |
| 109 | 7.32 | Cl 96% | 0.45 | 1.23 | 0.30 | 0.66 |
| 110 | 7.37 | Cl 97% | 0.65 | 0.69 | 0.47 | 0.60 |
| 111 | 7.50 | Cl 93% | 0.44 | 0.47 | 0.39 | 0.44 |
| 112 | 7.52 | Cl 95% | 0.48 | 0.85 | 0.39 | 0.58 |
| 113 | 7.56 | Cl 88% | 0.28 | 0.74 | 0.24 | 0.42 |
| 114 | 7.57 | Cl 88% | 0.55 | 0.28 | 0.27 | 0.37 |
| 115 | 7.63 | Cl 93% | 0.67 | 0.44 | 0.43 | 0.51 |
| 116 | 7.67 | Cl 95% | 0.30 | 0.84 | 0.22 | 0.45 |
| 117 | 7.71 | Cl 93% | 0.30 | 0.75 | 0.20 | 0.42 |
| 118 | 7.79 | Cl 95% | 0.45 | 0.61 | 0.39 | 0.48 |
| 119 | 7.83 | Cl 97% | 0.40 | 0.64 | 0.35 | 0.46 |
| 120 | 7.86 | Cl 94% | 0.45 | 0.50 | 0.40 | 0.45 |
| 121 | 8.17 | Cl 92% | 0.38 | 0.53 | 0.25 | 0.39 |
| 122 | 8.17 | Cl 95% | 0.38 | 0.53 | 0.25 | 0.39 |
| 123 | 8.22 | Cl 89% | 0.30 | 0.31 | 0.26 | 0.29 |
| 124 | 8.27 | Cl 96% | 0.36 | 0.57 | 0.30 | 0.41 |
| 125 | 8.34 | Cl 99% | 0.39 | 0.56 | 0.28 | 0.41 |
| 126 | 8.38 | Cl 96% | 0.36 | 0.31 | 0.30 | 0.32 |
| 127 | 8.40 | Cl 93% | 0.32 | 0.33 | 0.27 | 0.31 |
| 128 | 8.44 | Cl 86% | 0.23 | 0.21 | 0.18 | 0.21 |
| 129 | 8.89 | Cl 55% | 0.36 | 1.82 | 0.23 | 0.80 |
| 130 | 8.92 | Cl 87% | 0.33 | 0.51 | 0.25 | 0.36 |
| 131 | 9.02 | Cl 85% | 0.39 | 0.57 | 0.29 | 0.42 |
| 132 | 9.14 | Cl 73% | 0.41 | 0.78 | 0.39 | 0.53 |
| 133 | 9.16 | Cl 94% | 0.26 | 0.33 | 0.31 | 0.30 |
| 134 | 9.19 | Cl 93% | 0.34 | 0.59 | 0.29 | 0.41 |
| 135 | 9.19 | Cl 77% | 0.34 | 0.59 | 0.29 | 0.41 |
| 136 | 9.23 | Cl 96% | 0.28 | 0.29 | 0.31 | 0.29 |
| 137 | 9.25 | Cl 94% | 0.31 | 0.64 | 0.27 | 0.41 |
| 138 | 9.31 | Cl 95% | 0.24 | 0.66 | 0.20 | 0.37 |
| 139 | 9.32 | Cl 84% | 0.31 | 0.84 | 0.28 | 0.48 |
| 140 | 9.38 | Cl 97% | 0.16 | 0.46 | 0.21 | 0.27 |
| 141 | 9.48 | Cl 73% | 0.43 | 1.38 | 0.34 | 0.72 |
| 142 | 9.66 | Al 52% | 0.65 | 1.17 | 0.50 | 0.77 |
| 143 | 9.71 | Cl 53% | 0.63 | 1.29 | 0.41 | 0.78 |
| 144 | 9.86 | Al 57% | 1.10 | 0.16 | 0.69 | 0.65 |
| 145 | 9.89 | Al 55% | 1.10 | 0.04 | 0.69 | 0.61 |
| 146 | 10.05 | Al 51% | 0.42 | 1.35 | 0.26 | 0.68 |
| 147 | 10.32 | Al 57% | 0.59 | 0.97 | 0.42 | 0.66 |
| 148 | 10.50 | Al 59% | 0.51 | 1.08 | 0.34 | 0.65 |
| 149 | 10.58 | Al 59% | 0.67 | 0.73 | 0.45 | 0.62 |
| 150 | 10.73 | Al 60% | 0.53 | 0.80 | 0.36 | 0.56 |
| 151 | 10.85 | Al 66% | 0.05 | 0.46 | 0.12 | 0.21 |
| 152 | 10.96 | Al 66% | 0.29 | 0.57 | 0.20 | 0.35 |
| 153 | 11.00 | Al 69% | −0.28 | 0.24 | 0.04 | 0.00 |
| 154 | 11.37 | Al 68% | 0.27 | 0.74 | 0.30 | 0.44 |
| 155 | 11.49 | Al 67% | 0.25 | 0.74 | 0.21 | 0.40 |
| 156 | 11.96 | Al 71% | 0.39 | 0.78 | 0.27 | 0.48 |
| 157 | 11.97 | Al 72% | 0.43 | 0.46 | 0.33 | 0.41 |
| 158 | 12.01 | Al 74% | 0.58 | 0.10 | 0.46 | 0.38 |
| 159 | 12.19 | Al 70% | 0.42 | 0.59 | 0.33 | 0.45 |
| 160 | 12.19 | Al 72% | 0.42 | 0.59 | 0.33 | 0.45 |
| 161 | 12.30 | Al 74% | 0.24 | 0.62 | 0.30 | 0.39 |
| 162 | 12.42 | Al 74% | 0.50 | 0.41 | 0.36 | 0.42 |
| 163 | 12.57 | Al 75% | 0.32 | 0.62 | 0.28 | 0.41 |
| 164 | 12.86 | Al 76% | 0.40 | 0.48 | 0.37 | 0.42 |
| 165 | 12.99 | Al 78% | 0.40 | 0.63 | 0.39 | 0.47 |
| 166 | 13.04 | Al 78% | 0.41 | 0.62 | 0.36 | 0.46 |
| 167 | 13.25 | Al 75% | 0.47 | 0.44 | 0.36 | 0.42 |
| 168 | 13.59 | Al 77% | 0.28 | 0.57 | 0.23 | 0.36 |

Over the whole mesh, with the branches numbered by frequency at each wave vector:

| Branch | Range (THz) | Mean γ | Its standard deviation | Heat capacity at 300 K (k) | Mostly |
| --- | --- | --- | --- | --- | --- |
| 1 | 0.02i to 0.61 | 3.75 | 3.84 | 0.974 | Cl 51% |
| 2 | 0.13 to 0.71 | 1.66 | 0.82 | 0.999 | Cl 51% |
| 3 | 0.22 to 0.80 | 1.62 | 0.80 | 0.999 | Bi 49% |
| 4 | 0.59 to 0.83 | 1.34 | 0.50 | 0.999 | Bi 52% |
| 5 | 0.71 to 0.93 | 1.49 | 0.42 | 0.999 | Bi 53% |
| 6 | 0.83 to 0.98 | 1.08 | 0.36 | 0.998 | Bi 51% |
| 7 | 0.88 to 1.02 | 1.03 | 0.34 | 0.998 | Bi 51% |
| 8 | 0.97 to 1.15 | 1.06 | 0.33 | 0.998 | Cl 49% |
| 9 | 1.08 to 1.22 | 1.14 | 0.34 | 0.997 | Cl 54% |
| 10 | 1.16 to 1.33 | 1.41 | 0.35 | 0.997 | Cl 62% |
| 11 | 1.23 to 1.41 | 1.38 | 0.39 | 0.996 | Cl 65% |
| 12 | 1.28 to 1.50 | 1.33 | 0.36 | 0.996 | Cl 69% |
| 13 | 1.40 to 1.62 | 1.13 | 0.31 | 0.995 | Cl 73% |
| 14 | 1.48 to 1.69 | 1.27 | 0.28 | 0.995 | Cl 73% |
| 15 | 1.54 to 1.74 | 1.51 | 0.28 | 0.994 | Cl 75% |
| 16 | 1.67 to 1.85 | 1.40 | 0.24 | 0.994 | Cl 73% |
| 17 | 1.72 to 1.94 | 1.13 | 0.23 | 0.993 | Cl 69% |
| 18 | 1.80 to 1.98 | 0.98 | 0.24 | 0.992 | Cl 66% |
| 19 | 1.86 to 2.06 | 0.98 | 0.23 | 0.992 | Cl 65% |
| 20 | 2.00 to 2.12 | 0.99 | 0.17 | 0.991 | Cl 71% |
| 21 | 2.05 to 2.17 | 1.03 | 0.15 | 0.990 | Cl 72% |
| 22 | 2.08 to 2.22 | 1.09 | 0.12 | 0.990 | Cl 72% |
| 23 | 2.17 to 2.28 | 1.10 | 0.13 | 0.989 | Cl 77% |
| 24 | 2.26 to 2.39 | 0.95 | 0.15 | 0.989 | Cl 73% |
| 25 | 2.30 to 2.47 | 0.95 | 0.15 | 0.988 | Cl 73% |
| 26 | 2.37 to 2.50 | 0.95 | 0.13 | 0.987 | Cl 74% |
| 27 | 2.47 to 2.62 | 0.96 | 0.10 | 0.986 | Cl 78% |
| 28 | 2.54 to 2.68 | 0.98 | 0.12 | 0.986 | Cl 74% |
| 29 | 2.62 to 2.73 | 0.99 | 0.17 | 0.985 | Cl 76% |
| 30 | 2.69 to 2.84 | 1.09 | 0.14 | 0.984 | Cl 78% |
| 31 | 2.79 to 2.92 | 1.19 | 0.13 | 0.983 | Cl 80% |
| 32 | 2.86 to 2.96 | 1.14 | 0.10 | 0.982 | Cl 84% |
| 33 | 2.92 to 3.00 | 1.09 | 0.14 | 0.982 | Cl 84% |
| 34 | 3.00 to 3.09 | 1.16 | 0.12 | 0.981 | Cl 86% |
| 35 | 3.03 to 3.13 | 1.18 | 0.12 | 0.980 | Cl 86% |
| 36 | 3.06 to 3.16 | 1.19 | 0.12 | 0.980 | Cl 87% |
| 37 | 3.12 to 3.22 | 1.04 | 0.09 | 0.979 | Cl 85% |
| 38 | 3.18 to 3.25 | 1.08 | 0.10 | 0.978 | Cl 84% |
| 39 | 3.24 to 3.30 | 1.10 | 0.10 | 0.978 | Cl 84% |
| 40 | 3.27 to 3.39 | 1.08 | 0.12 | 0.977 | Cl 81% |
| 41 | 3.31 to 3.42 | 1.09 | 0.14 | 0.976 | Cl 86% |
| 42 | 3.34 to 3.45 | 1.05 | 0.10 | 0.976 | Cl 86% |
| 43 | 3.41 to 3.49 | 1.12 | 0.14 | 0.975 | Cl 87% |
| 44 | 3.46 to 3.62 | 1.04 | 0.06 | 0.974 | Cl 88% |
| 45 | 3.51 to 3.64 | 1.00 | 0.06 | 0.973 | Cl 89% |
| 46 | 3.58 to 3.67 | 0.99 | 0.04 | 0.972 | Cl 89% |
| 47 | 3.61 to 3.70 | 1.00 | 0.04 | 0.972 | Cl 89% |
| 48 | 3.67 to 3.76 | 1.04 | 0.04 | 0.971 | Cl 87% |
| 49 | 3.72 to 3.84 | 0.96 | 0.07 | 0.970 | Cl 85% |
| 50 | 3.79 to 3.87 | 0.93 | 0.05 | 0.969 | Cl 85% |
| 51 | 3.87 to 3.95 | 0.94 | 0.05 | 0.968 | Cl 85% |
| 52 | 3.93 to 4.02 | 0.91 | 0.06 | 0.967 | Cl 86% |
| 53 | 3.99 to 4.11 | 0.95 | 0.06 | 0.966 | Cl 86% |
| 54 | 4.04 to 4.15 | 0.91 | 0.05 | 0.965 | Cl 85% |
| 55 | 4.11 to 4.17 | 0.91 | 0.04 | 0.964 | Cl 87% |
| 56 | 4.17 to 4.28 | 0.92 | 0.06 | 0.963 | Cl 87% |
| 57 | 4.20 to 4.32 | 1.00 | 0.06 | 0.962 | Cl 88% |
| 58 | 4.26 to 4.36 | 1.04 | 0.08 | 0.961 | Cl 87% |
| 59 | 4.33 to 4.40 | 0.98 | 0.09 | 0.960 | Cl 89% |
| 60 | 4.36 to 4.43 | 1.00 | 0.08 | 0.960 | Cl 88% |
| 61 | 4.42 to 4.51 | 0.90 | 0.06 | 0.959 | Cl 87% |
| 62 | 4.46 to 4.56 | 0.97 | 0.07 | 0.958 | Cl 87% |
| 63 | 4.51 to 4.64 | 0.97 | 0.09 | 0.956 | Cl 89% |
| 64 | 4.55 to 4.70 | 0.96 | 0.06 | 0.955 | Cl 91% |
| 65 | 4.70 to 4.81 | 1.02 | 0.06 | 0.953 | Cl 90% |
| 66 | 4.75 to 4.84 | 0.99 | 0.09 | 0.952 | Cl 89% |
| 67 | 4.83 to 4.91 | 0.90 | 0.07 | 0.951 | Cl 88% |
| 68 | 4.86 to 4.98 | 0.91 | 0.11 | 0.950 | Cl 88% |
| 69 | 4.91 to 5.04 | 0.89 | 0.09 | 0.949 | Cl 88% |
| 70 | 4.98 to 5.20 | 0.78 | 0.10 | 0.947 | Cl 85% |
| 71 | 5.05 to 5.28 | 0.76 | 0.15 | 0.945 | Cl 85% |
| 72 | 5.21 to 5.36 | 0.64 | 0.04 | 0.942 | Cl 84% |
| 73 | 5.35 to 5.42 | 0.63 | 0.06 | 0.941 | Cl 87% |
| 74 | 5.39 to 5.47 | 0.58 | 0.05 | 0.939 | Cl 87% |
| 75 | 5.43 to 5.53 | 0.61 | 0.04 | 0.938 | Cl 86% |
| 76 | 5.50 to 5.58 | 0.63 | 0.05 | 0.937 | Cl 86% |
| 77 | 5.56 to 5.64 | 0.65 | 0.07 | 0.936 | Cl 87% |
| 78 | 5.61 to 5.72 | 0.70 | 0.07 | 0.934 | Cl 88% |
| 79 | 5.64 to 5.75 | 0.74 | 0.08 | 0.934 | Cl 88% |
| 80 | 5.69 to 5.79 | 0.69 | 0.07 | 0.933 | Cl 88% |
| 81 | 5.75 to 5.84 | 0.71 | 0.05 | 0.931 | Cl 90% |
| 82 | 5.81 to 5.89 | 0.75 | 0.04 | 0.930 | Cl 91% |
| 83 | 5.86 to 5.94 | 0.76 | 0.06 | 0.929 | Cl 92% |
| 84 | 5.91 to 5.97 | 0.78 | 0.06 | 0.928 | Cl 93% |
| 85 | 5.94 to 6.00 | 0.72 | 0.05 | 0.927 | Cl 91% |
| 86 | 5.99 to 6.05 | 0.71 | 0.05 | 0.926 | Cl 91% |
| 87 | 6.02 to 6.10 | 0.71 | 0.04 | 0.925 | Cl 91% |
| 88 | 6.05 to 6.16 | 0.71 | 0.03 | 0.924 | Cl 92% |
| 89 | 6.10 to 6.18 | 0.69 | 0.04 | 0.923 | Cl 91% |
| 90 | 6.15 to 6.25 | 0.67 | 0.04 | 0.922 | Cl 88% |
| 91 | 6.22 to 6.32 | 0.64 | 0.04 | 0.920 | Cl 88% |
| 92 | 6.28 to 6.39 | 0.61 | 0.04 | 0.919 | Cl 85% |
| 93 | 6.33 to 6.44 | 0.61 | 0.05 | 0.917 | Cl 86% |
| 94 | 6.38 to 6.48 | 0.61 | 0.06 | 0.916 | Cl 86% |
| 95 | 6.44 to 6.60 | 0.64 | 0.05 | 0.914 | Cl 87% |
| 96 | 6.47 to 6.64 | 0.62 | 0.07 | 0.913 | Cl 87% |
| 97 | 6.60 to 6.74 | 0.62 | 0.05 | 0.910 | Cl 85% |
| 98 | 6.66 to 6.79 | 0.61 | 0.06 | 0.909 | Cl 86% |
| 99 | 6.67 to 6.90 | 0.60 | 0.04 | 0.907 | Cl 87% |
| 100 | 6.75 to 6.91 | 0.60 | 0.07 | 0.906 | Cl 87% |
| 101 | 6.81 to 6.95 | 0.60 | 0.07 | 0.905 | Cl 88% |
| 102 | 6.85 to 6.99 | 0.55 | 0.05 | 0.903 | Cl 88% |
| 103 | 6.96 to 7.03 | 0.54 | 0.06 | 0.902 | Cl 89% |
| 104 | 7.02 to 7.08 | 0.52 | 0.04 | 0.901 | Cl 88% |
| 105 | 7.05 to 7.12 | 0.57 | 0.05 | 0.899 | Cl 89% |
| 106 | 7.09 to 7.16 | 0.58 | 0.06 | 0.898 | Cl 90% |
| 107 | 7.12 to 7.24 | 0.57 | 0.04 | 0.897 | Cl 90% |
| 108 | 7.18 to 7.32 | 0.58 | 0.04 | 0.895 | Cl 92% |
| 109 | 7.21 to 7.39 | 0.58 | 0.03 | 0.894 | Cl 94% |
| 110 | 7.34 to 7.41 | 0.61 | 0.04 | 0.891 | Cl 95% |
| 111 | 7.41 to 7.49 | 0.50 | 0.03 | 0.889 | Cl 93% |
| 112 | 7.46 to 7.56 | 0.45 | 0.05 | 0.888 | Cl 92% |
| 113 | 7.54 to 7.60 | 0.42 | 0.04 | 0.886 | Cl 91% |
| 114 | 7.58 to 7.65 | 0.47 | 0.03 | 0.885 | Cl 93% |
| 115 | 7.62 to 7.70 | 0.49 | 0.03 | 0.884 | Cl 94% |
| 116 | 7.65 to 7.74 | 0.49 | 0.03 | 0.883 | Cl 94% |
| 117 | 7.71 to 7.77 | 0.46 | 0.03 | 0.881 | Cl 94% |
| 118 | 7.76 to 7.83 | 0.45 | 0.03 | 0.880 | Cl 95% |
| 119 | 7.80 to 7.93 | 0.39 | 0.07 | 0.878 | Cl 92% |
| 120 | 7.86 to 7.95 | 0.39 | 0.05 | 0.877 | Cl 92% |
| 121 | 7.99 to 8.16 | 0.36 | 0.04 | 0.871 | Cl 91% |
| 122 | 8.11 to 8.18 | 0.35 | 0.04 | 0.870 | Cl 91% |
| 123 | 8.18 to 8.25 | 0.39 | 0.05 | 0.868 | Cl 95% |
| 124 | 8.25 to 8.32 | 0.40 | 0.01 | 0.866 | Cl 96% |
| 125 | 8.29 to 8.35 | 0.39 | 0.03 | 0.865 | Cl 95% |
| 126 | 8.30 to 8.38 | 0.36 | 0.03 | 0.864 | Cl 94% |
| 127 | 8.32 to 8.41 | 0.35 | 0.04 | 0.863 | Cl 93% |
| 128 | 8.40 to 8.48 | 0.32 | 0.04 | 0.861 | Cl 89% |
| 129 | 8.85 to 8.96 | 0.51 | 0.21 | 0.846 | Cl 78% |
| 130 | 8.91 to 9.02 | 0.46 | 0.14 | 0.845 | Cl 84% |
| 131 | 8.98 to 9.08 | 0.54 | 0.18 | 0.843 | Cl 80% |
| 132 | 9.11 to 9.14 | 0.39 | 0.05 | 0.840 | Cl 87% |
| 133 | 9.14 to 9.17 | 0.33 | 0.03 | 0.839 | Cl 91% |
| 134 | 9.18 to 9.22 | 0.35 | 0.03 | 0.838 | Cl 92% |
| 135 | 9.20 to 9.23 | 0.35 | 0.06 | 0.837 | Cl 92% |
| 136 | 9.22 to 9.29 | 0.34 | 0.05 | 0.836 | Cl 92% |
| 137 | 9.25 to 9.32 | 0.42 | 0.05 | 0.835 | Cl 88% |
| 138 | 9.31 to 9.35 | 0.40 | 0.03 | 0.833 | Cl 89% |
| 139 | 9.31 to 9.37 | 0.43 | 0.04 | 0.833 | Cl 88% |
| 140 | 9.38 to 9.50 | 0.49 | 0.17 | 0.830 | Cl 80% |
| 141 | 9.48 to 9.55 | 0.70 | 0.04 | 0.828 | Cl 69% |
| 142 | 9.66 to 9.74 | 0.76 | 0.01 | 0.822 | Cl 52% |
| 143 | 9.70 to 9.76 | 0.76 | 0.01 | 0.820 | Cl 52% |
| 144 | 9.85 to 9.90 | 0.65 | 0.01 | 0.816 | Al 55% |
| 145 | 9.89 to 10.00 | 0.62 | 0.02 | 0.814 | Al 54% |
| 146 | 10.06 to 10.26 | 0.66 | 0.03 | 0.805 | Al 54% |
| 147 | 10.26 to 10.40 | 0.63 | 0.06 | 0.801 | Al 55% |
| 148 | 10.46 to 10.60 | 0.59 | 0.05 | 0.793 | Al 61% |
| 149 | 10.54 to 10.70 | 0.58 | 0.03 | 0.791 | Al 61% |
| 150 | 10.73 to 10.87 | 0.38 | 0.11 | 0.784 | Al 64% |
| 151 | 10.79 to 11.07 | 0.24 | 0.10 | 0.780 | Al 67% |
| 152 | 10.92 to 11.15 | 0.22 | 0.08 | 0.775 | Al 68% |
| 153 | 11.01 to 11.39 | 0.37 | 0.12 | 0.771 | Al 67% |
| 154 | 11.38 to 11.62 | 0.41 | 0.03 | 0.761 | Al 68% |
| 155 | 11.49 to 11.70 | 0.40 | 0.02 | 0.758 | Al 68% |
| 156 | 11.80 to 11.96 | 0.42 | 0.03 | 0.747 | Al 72% |
| 157 | 11.86 to 12.01 | 0.41 | 0.03 | 0.744 | Al 72% |
| 158 | 11.92 to 12.12 | 0.42 | 0.02 | 0.741 | Al 72% |
| 159 | 12.10 to 12.20 | 0.44 | 0.01 | 0.737 | Al 72% |
| 160 | 12.18 to 12.44 | 0.42 | 0.02 | 0.732 | Al 73% |
| 161 | 12.27 to 12.61 | 0.41 | 0.02 | 0.726 | Al 74% |
| 162 | 12.43 to 12.69 | 0.42 | 0.02 | 0.722 | Al 75% |
| 163 | 12.49 to 12.77 | 0.43 | 0.02 | 0.718 | Al 75% |
| 164 | 12.80 to 13.01 | 0.44 | 0.01 | 0.711 | Al 76% |
| 165 | 12.86 to 13.10 | 0.45 | 0.02 | 0.707 | Al 77% |
| 166 | 13.02 to 13.17 | 0.42 | 0.02 | 0.702 | Al 77% |
| 167 | 13.12 to 13.30 | 0.41 | 0.02 | 0.698 | Al 77% |
| 168 | 13.34 to 14.15 | 0.38 | 0.01 | 0.680 | Al 76% |

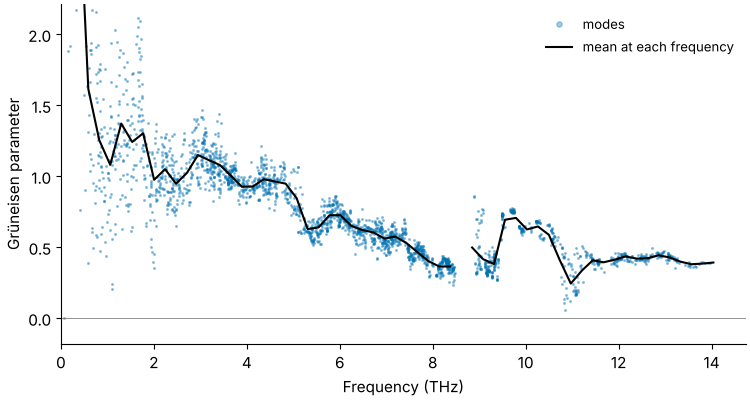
The volume Grüneisen parameters of 2,500 modes of ordering F3-2 picked at random from the mesh, of which 19 lie outside the plot. A positive one softens as the crystal swells. Modes with a negative one hold 0.0% of the heat capacity at 300 K.

#### Expansion to first order

Warming at a fixed cell builds up a thermal pressure, positive in compression, whose slope with temperature is Σ c·γᵢ/V over the modes, where c is a mode's heat capacity. Letting the cell yield turns that into α = S·Σ c·γ/V. At 300 K, Cv = 2.7200 k per atom and V = 24.455 Å³ per atom, so Cv/V = 1.5356 MPa/K.

| Direction | γ, weighted by heat capacity | Thermal pressure's slope (MPa/K) | α (10⁻⁶/K) |
| --- | --- | --- | --- |
| xx | 0.780 | 1.197 | 26.06 |
| yy | 0.822 | 1.262 | 10.08 |
| zz | 0.787 | 1.209 | 34.96 |
| yz | 0.000 | 0.000 | 0.00 |
| xz | −0.139 | −0.214 | 26.52 |
| xy | 0.000 | 0.000 | 0.00 |

The first three add up to a volume coefficient of 71.1×10⁻⁶/K, and the shears are engineering strains. The tensor's principal values are 10.1, 16.5, 44.5×10⁻⁶/K. Zero-point motion alone swells the static cell by 0.70% in volume. The heat capacity at constant pressure adds T·V·α·C·α, which is 0.0428 k per atom at 300 K.

| T (K) | γ = αBV/Cv | α along a (10⁻⁶/K) | along b | along c | α volume | Volume over the static one (%) | Cp (J/(K mol of atoms)) |
| --- | --- | --- | --- | --- | --- | --- | --- |
| 30 | 1.723 | 11.48 | −2.86 | 6.93 | 24.56 | 0.736 | 3.176 |
| 40 | 1.469 | 14.08 | −2.14 | 8.76 | 31.26 | 0.764 | 4.745 |
| 50 | 1.295 | 16.11 | −1.11 | 10.39 | 36.94 | 0.798 | 6.364 |
| 75 | 1.038 | 19.59 | 1.62 | 13.62 | 47.67 | 0.905 | 10.255 |
| 100 | 0.907 | 21.73 | 3.91 | 15.86 | 54.86 | 1.034 | 13.527 |
| 125 | 0.833 | 23.12 | 5.65 | 17.41 | 59.77 | 1.177 | 16.069 |
| 150 | 0.788 | 24.04 | 6.93 | 18.52 | 63.18 | 1.331 | 17.988 |
| 200 | 0.738 | 25.13 | 8.57 | 19.90 | 67.39 | 1.659 | 20.524 |
| 250 | 0.714 | 25.72 | 9.51 | 20.68 | 69.71 | 2.002 | 22.024 |
| 300 | 0.700 | 26.06 | 10.08 | 21.15 | 71.10 | 2.354 | 22.971 |
| 350 | 0.691 | 26.27 | 10.45 | 21.45 | 71.99 | 2.712 | 23.610 |
| 400 | 0.685 | 26.42 | 10.70 | 21.66 | 72.59 | 3.074 | 24.066 |
| 450 | 0.681 | 26.52 | 10.88 | 21.80 | 73.01 | 3.438 | 24.408 |
| 500 | 0.679 | 26.59 | 11.01 | 21.91 | 73.32 | 3.804 | 24.677 |
| 600 | 0.675 | 26.69 | 11.18 | 22.05 | 73.73 | 4.539 | 25.079 |
| 700 | 0.673 | 26.74 | 11.28 | 22.14 | 73.97 | 5.278 | 25.378 |

Under 30 K the mesh is too coarse for the few modes that count. By 800 K the strain from warming has passed 1.7% in the mean or 3% in one direction, and a theory of first order gives no value.

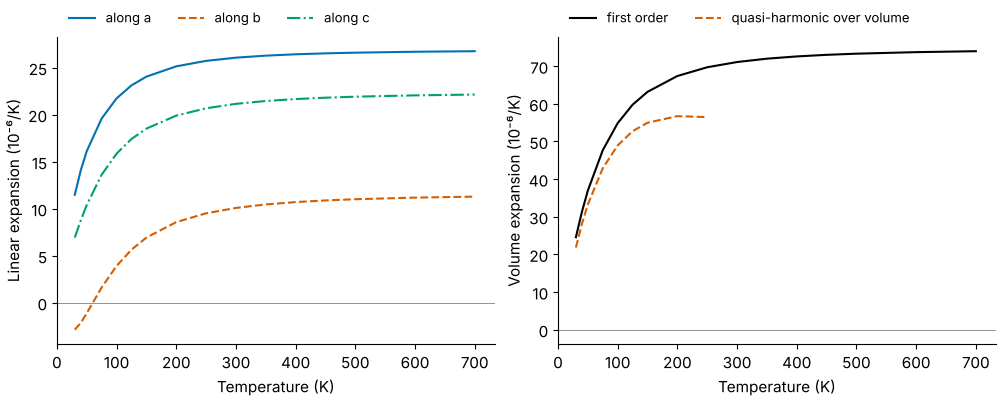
The coefficients of thermal expansion of ordering F3-2, along the conventional cell's axes to first order (left) and of its volume (right). The first-order curves end before the strain from warming passes 1.7% in the mean or 3% in one direction. The quasi-harmonic curve ends where its least free energy leaves the volumes in the fit, or at 1,000 K.

#### The quasi-harmonic approximation over volume

At each of these volumes the cell's shape and the atoms were relaxed in the static potential, and the phonons were calculated again. Energies are in meV per atom, the static one being measured from the static minimum.

| Change (%) | Volume (Å³/atom) | Static energy | Static pressure (GPa) | Lowest mode (THz) | Mean (THz) | Phonons' free energy at 0 K | 300 K | 600 K | 900 K | In the fit |
| --- | --- | --- | --- | --- | --- | --- | --- | --- | --- | --- |
| −3.5 | 23.599 | 1.63 | 0.655 | 0.04 | 6.251 | 38.78 | −10.94 | −135.47 | −299.25 | yes |
| −2.0 | 23.966 | 0.50 | 0.341 | 0.02 | 6.201 | 38.47 | −11.89 | −137.28 | −301.94 | yes |
| −1.0 | 24.210 | 0.12 | 0.161 | 0.01i | 6.170 | 38.28 | −12.49 | −138.44 | −303.67 | yes |
| 0.0 | 24.455 | 0.00 | 0.000 | 0.02i | 6.143 | 38.11 | −13.03 | −139.47 | −305.21 | yes |
| 1.0 | 24.699 | 0.11 | −0.142 | 0.07i | 6.118 | 37.95 | −13.55 | −140.46 | −306.66 | yes |
| 2.0 | 24.944 | 0.42 | −0.266 | 0.14i | 6.094 | 37.81 | −13.98 | −141.25 | −307.81 | yes |
| 3.5 | 25.311 | 1.22 | −0.421 | 0.24i | 6.064 | 37.62 | −14.62 | −142.46 | −309.59 | no |
| 5.0 | 25.678 | 2.33 | −0.545 | 0.30i | 6.038 | 37.46 | −15.12 | −143.38 | −310.92 | no |
| 7.0 | 26.167 | 4.19 | −0.666 | 0.35i | 6.012 | 37.30 | −15.70 | −144.44 | −312.44 | no |
| 9.5 | 26.778 | 6.92 | −0.754 | 0.41i | 5.989 | 37.15 | −16.36 | −145.68 | −314.23 | no |

Modes that are imaginary or under 0.1 THz are left out of the sums, and take their entropy with them. So the fit uses the longest run of volumes round the static one in which a real lowest mode keeps a third of its frequency, the share that is left out changes by under 0.05%, the cell relaxed, and the results lie on smooth curves.

The static energy is fitted by a third-order Birch–Murnaghan curve, which gives the calculated pressures within 0.01 GPa, and the phonons' free energy by a parabola, which misses it at 300 K by at most 0.016 meV per atom. Their sum F is least at the equilibrium volume. There B = V·∂²F/∂V², α = (∂s/∂V)/B with s the entropy, and Cp = Cv + T·V·B·α².

| T (K) | Volume (Å³/atom) | B (GPa) | α volume (10⁻⁶/K) | The same to first order | Cp (J/(K mol of atoms)) |
| --- | --- | --- | --- | --- | --- |
| 0 | 24.6255 | 14.9 | 0.0 | 0.0 | 0.000 |
| 50 | 24.6467 | 14.9 | 33.3 | 36.9 | 6.402 |
| 75 | 24.6703 | 14.8 | 42.9 | 47.7 | 10.293 |
| 100 | 24.6988 | 14.7 | 49.0 | 54.9 | 13.557 |
| 125 | 24.7304 | 14.7 | 52.7 | 59.8 | 16.087 |
| 150 | 24.7637 | 14.7 | 55.0 | 63.2 | 17.990 |
| 200 | 24.8333 | 14.6 | 56.7 | 67.4 | 20.486 |
| 250 | 24.9040 | 14.6 | 56.5 | 69.7 | 21.940 |

By 300 K the least free energy has left the volumes in the fit, and no value is given.

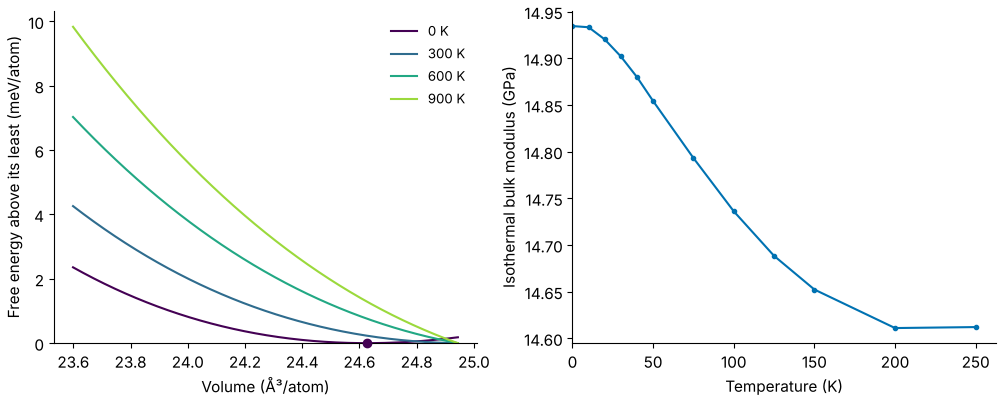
The fitted quasi-harmonic free energy of ordering F3-2 against volume, each curve measured from its own lowest value, with a dot on each minimum that lies inside the range (left). The bulk modulus is the curvature at the minimum (right).

#### Error bars

The first-order calculation was repeated with a supercell of 168 atoms, a mesh of 6×6×4 and strains of ±1.0%. Its lowest mode is 0.72i THz. At 300 K the two runs give the following.

| Run | α along a (10⁻⁶/K) | along b | along c | α volume | γ = αBV/Cv | Static B (GPa) | Cp (J/(K mol of atoms)) | Entropy (J/(K mol of atoms)) |
| --- | --- | --- | --- | --- | --- | --- | --- | --- |
| Main | 26.06 | 10.08 | 21.15 | 71.10 | 0.70 | 15.11 | 22.97 | 31.63 |
| Repeated | 30.78 | 9.11 | 19.00 | 72.03 | 0.71 | 15.14 | 22.93 | 31.43 |

The route over volume ends at 250 K, so the two theories' difference there is carried to 300 K in proportion to the temperature.

The potential was tested against r²SCAN+rVV10 in a cell of 56 atoms of ordering F3-2, at rest and with every atom moved at random by about 0.06 Å along each axis, one way and then the opposite way. The part of the forces that changes sign is harmonic, and the part that keeps its sign is anharmonic.

| Part | DFT's rms force (eV/Å) | The potential's over DFT's, by least squares | Rms miss |
| --- | --- | --- | --- |
| Harmonic | 0.4561 | 0.99 | 3% |
| Anharmonic | 0.0942 | 1.00 | 3% |

Scaling each set of constants to match DFT gives a further row. The expansion goes as the cubic constants over the square of the harmonic ones, γ as their plain ratio, B as the harmonic ones, and the entropy as −1.5R times their logarithm.

| Value | Source | Arithmetic | Change |
| --- | --- | --- | --- |
| Volume expansion, first order (10⁻⁶/K) | supercell, mesh and strain | 72.03 − 71.10 | 0.93 |
| Volume expansion, first order (10⁻⁶/K) | the two theories | (56.47 − 69.71) × 300/250 | −15.89 |
| Volume expansion, first order (10⁻⁶/K) | the potential against DFT | 71.10 × (0.99²/1.00 − 1) | −1.41 |
| Grüneisen parameter, αBV/Cv | supercell, mesh and strain | 0.71 − 0.70 | 0.01 |
| Grüneisen parameter, αBV/Cv | the two theories | −15.89 × 0.0098, which is BV/Cv in 10⁶ K | −0.16 |
| Grüneisen parameter, αBV/Cv | the potential against DFT | 0.70 × (0.99/1.00 − 1) | −0.01 |
| Cp (J/(K mol of atoms)) | supercell, mesh and strain | 22.93 − 22.97 | −0.04 |
| Cp (J/(K mol of atoms)) | the expansion's bar | 2 × 15.98/71.10 × 0.36, which is Cp − Cv | 0.16 |
| Vibrational entropy (J/(K mol of atoms)) | supercell, mesh and strain | 31.43 − 31.63 | −0.20 |
| Vibrational entropy (J/(K mol of atoms)) | the potential against DFT | 1.5R × ln 0.99 | −0.13 |
| Static bulk modulus (GPa) | supercell, mesh and strain | 15.14 − 15.11 | 0.03 |
| Static bulk modulus (GPa) | the potential against DFT | 15.11 × (1/0.99 − 1) | 0.15 |

A value's bar is the root of the sum of the squares of its changes, and at least one in the last place that is printed.

### Ordering F3-1

The ordering (P-1, 56 atoms) was taken from DFT and relaxed again in the learned potential, since phonons need a structure at rest in the forces that are used. Its volume went from 24.778 to 24.593 Å³ per atom, a change of −0.7%, and the furthest that an atom moved within the cell was 0.094 Å. The conventional cell is then a = 10.536, b = 11.643 and c = 13.826 Å, with α = 70.5°, β = 68.1° and γ = 63.3°.

The force constants come from moving each of the 56 atoms of the primitive cell by ±0.02 Å along three axes, in a supercell of 1680 atoms whose shortest repeat is 36.6 Å. On a mesh of 8×6×6 wave vectors, which avoids Γ, the frequencies reach 14.53 THz and average 6.17 THz. The lowest is 0.05 THz, so none is imaginary.

The mesh's modes are spread as follows, per atom of the crystal. Each mode is divided among the elements by their shares of its kinetic energy.

| Frequency (THz) | All | Al | Cl | Bi |
| --- | --- | --- | --- | --- |
| 0.00 to 0.48 | 0.0103 | 0.0009 | 0.0056 | 0.0037 |
| 0.48 to 0.97 | 0.0976 | 0.0040 | 0.0410 | 0.0526 |
| 0.97 to 1.45 | 0.0983 | 0.0073 | 0.0538 | 0.0373 |
| 1.45 to 1.94 | 0.1159 | 0.0101 | 0.0849 | 0.0210 |
| 1.94 to 2.42 | 0.1319 | 0.0092 | 0.0934 | 0.0293 |
| 2.42 to 2.91 | 0.1200 | 0.0075 | 0.0963 | 0.0162 |
| 2.91 to 3.39 | 0.1592 | 0.0107 | 0.1375 | 0.0111 |
| 3.39 to 3.87 | 0.1553 | 0.0119 | 0.1352 | 0.0082 |
| 3.87 to 4.36 | 0.1572 | 0.0151 | 0.1376 | 0.0046 |
| 4.36 to 4.84 | 0.1471 | 0.0148 | 0.1298 | 0.0025 |
| 4.84 to 5.33 | 0.0928 | 0.0088 | 0.0815 | 0.0024 |
| 5.33 to 5.81 | 0.1359 | 0.0157 | 0.1177 | 0.0025 |
| 5.81 to 6.30 | 0.2123 | 0.0160 | 0.1931 | 0.0032 |
| 6.30 to 6.78 | 0.1161 | 0.0133 | 0.0989 | 0.0039 |
| 6.78 to 7.26 | 0.1718 | 0.0149 | 0.1508 | 0.0061 |
| 7.26 to 7.75 | 0.1499 | 0.0084 | 0.1384 | 0.0031 |
| 7.75 to 8.23 | 0.1481 | 0.0098 | 0.1360 | 0.0023 |
| 8.23 to 8.72 | 0.0660 | 0.0039 | 0.0603 | 0.0017 |
| 8.72 to 9.20 | 0.0807 | 0.0171 | 0.0634 | 0.0002 |
| 9.20 to 9.69 | 0.1693 | 0.0225 | 0.1465 | 0.0003 |
| 9.69 to 10.17 | 0.0459 | 0.0227 | 0.0229 | 0.0004 |
| 10.17 to 10.65 | 0.0661 | 0.0390 | 0.0266 | 0.0005 |
| 10.65 to 11.14 | 0.0579 | 0.0372 | 0.0201 | 0.0006 |
| 11.14 to 11.62 | 0.0489 | 0.0322 | 0.0164 | 0.0003 |
| 11.62 to 12.11 | 0.0445 | 0.0311 | 0.0132 | 0.0002 |
| 12.11 to 12.59 | 0.0554 | 0.0409 | 0.0145 | 0.0001 |
| 12.59 to 13.08 | 0.0747 | 0.0564 | 0.0182 | 0.0001 |
| 13.08 to 13.56 | 0.0533 | 0.0409 | 0.0124 | 0.0001 |
| 13.56 to 14.04 | 0.0094 | 0.0072 | 0.0023 | 0.0000 |
| 14.04 to 14.53 | 0.0082 | 0.0062 | 0.0019 | 0.0000 |

#### Heat capacity and entropy

With x = hν/kT, a mode adds k·x²eˣ/(eˣ − 1)² to the heat capacity, k[x/(eˣ − 1) − ln(1 − e⁻ˣ)] to the entropy, and hν/2 + kT ln(1 − e⁻ˣ) to the free energy. These are averaged over the mesh, and given per atom. The mean square frequency is 49.33 THz², which corresponds to a Debye temperature of (h/k)·√(5⟨ν²⟩/3) = 435 K.

| T (K) | Free energy (meV) | Energy (meV) | Entropy (k) | Cv (k) | Cv (J/(g K)) |
| --- | --- | --- | --- | --- | --- |
| 0 | 38.26 | 38.26 | 0.0000 | 0.0000 | 0.0000 |
| 30 | 38.06 | 38.63 | 0.2204 | 0.3795 | 0.0681 |
| 40 | 37.82 | 39.04 | 0.3553 | 0.5690 | 0.1021 |
| 50 | 37.45 | 39.61 | 0.5031 | 0.7635 | 0.1370 |
| 75 | 35.94 | 41.77 | 0.9023 | 1.2279 | 0.2204 |
| 100 | 33.55 | 44.85 | 1.3109 | 1.6164 | 0.2901 |
| 125 | 30.30 | 48.67 | 1.7055 | 1.9172 | 0.3441 |
| 150 | 26.22 | 53.06 | 2.0760 | 2.1434 | 0.3846 |
| 200 | 15.81 | 62.99 | 2.7372 | 2.4398 | 0.4378 |
| 250 | 2.77 | 73.90 | 3.3018 | 2.6120 | 0.4687 |
| 300 | −12.53 | 85.40 | 3.7881 | 2.7179 | 0.4877 |
| 350 | −29.78 | 97.27 | 4.2126 | 2.7866 | 0.5001 |
| 400 | −48.76 | 109.39 | 4.5880 | 2.8334 | 0.5085 |
| 450 | −69.26 | 121.67 | 4.9237 | 2.8666 | 0.5144 |
| 500 | −91.14 | 134.08 | 5.2271 | 2.8908 | 0.5188 |
| 600 | −138.53 | 159.14 | 5.7572 | 2.9231 | 0.5246 |
| 700 | −190.14 | 184.42 | 6.2094 | 2.9430 | 0.5281 |
| 800 | −245.38 | 209.84 | 6.6033 | 2.9561 | 0.5305 |
| 900 | −303.82 | 235.36 | 6.9521 | 2.9651 | 0.5321 |
| 1000 | −365.10 | 260.94 | 7.2648 | 2.9717 | 0.5333 |

#### Stiffness

The cell was strained by ±0.6% in each of the six Voigt directions, with shears as engineering strains, and its atoms were relaxed each time. x, y and z are the Cartesian axes in which the conventional cell's unit vectors are a = (1.000, 0.001, 0.000), b = (0.449, 0.894, −0.001), c = (0.373, 0.186, 0.909). Stresses are in GPa, and positive in tension.

| Strain | xx | yy | zz | yz | xz | xy | Energy (meV/atom) | Largest shift (Å) |
| --- | --- | --- | --- | --- | --- | --- | --- | --- |
| +xx | 0.312 | 0.085 | 0.061 | −0.038 | 0.002 | 0.005 | 0.147 | 0.032 |
| −xx | −0.318 | −0.090 | −0.065 | 0.040 | 0.000 | −0.008 | 0.149 | 0.037 |
| +yy | 0.086 | 0.166 | 0.104 | −0.082 | −0.001 | 0.005 | 0.080 | 0.036 |
| −yy | −0.089 | −0.169 | −0.109 | 0.084 | 0.001 | −0.007 | 0.081 | 0.037 |
| +zz | 0.062 | 0.104 | 0.101 | −0.020 | 0.001 | −0.003 | 0.050 | 0.018 |
| −zz | −0.064 | −0.108 | −0.107 | 0.018 | −0.001 | 0.003 | 0.052 | 0.018 |
| +yz | −0.039 | −0.084 | −0.020 | 0.091 | 0.000 | −0.005 | 0.045 | 0.019 |
| −yz | 0.038 | 0.082 | 0.019 | −0.091 | 0.000 | 0.005 | 0.045 | 0.019 |
| +xz | 0.001 | −0.002 | 0.000 | 0.000 | 0.052 | −0.028 | 0.027 | 0.013 |
| −xz | −0.001 | 0.001 | −0.002 | −0.001 | −0.052 | 0.028 | 0.027 | 0.014 |
| +xy | 0.007 | 0.006 | −0.004 | −0.005 | −0.028 | 0.055 | 0.028 | 0.028 |
| −xy | −0.006 | −0.006 | 0.003 | 0.005 | 0.028 | −0.055 | 0.028 | 0.027 |

Each column of the stiffness is the difference between two such stresses over 0.012. So C₁₁ = (0.312 − (−0.318))/0.012 = 52.5 GPa. Making the matrix symmetric and giving it the relaxed structure's symmetry changes no entry by more than 0.1 GPa.

| C (GPa) | xx | yy | zz | yz | xz | xy |
| --- | --- | --- | --- | --- | --- | --- |
| xx | 52.5 | 14.6 | 10.5 | −6.5 | 0.1 | 1.1 |
| yy | 14.6 | 27.9 | 17.7 | −13.8 | −0.2 | 1.0 |
| zz | 10.5 | 17.7 | 17.4 | −3.2 | 0.1 | −0.5 |
| yz | −6.5 | −13.8 | −3.2 | 15.2 | 0.0 | −0.8 |
| xz | 0.1 | −0.2 | 0.1 | 0.0 | 8.6 | −4.7 |
| xy | 1.1 | 1.0 | −0.5 | −0.8 | −4.7 | 9.2 |

Its least eigenvalue is 0.9 GPa, so it resists every strain. Its inverse is the compliance S, and one over the sum of S's upper left nine entries is the static bulk modulus under even pressure, 14.3 GPa.

#### Grüneisen parameters

The force constants were calculated again in each of the twelve strained cells. A mode with eigenvector e and angular frequency ω then has γᵢ = −⟨e|∂D/∂εᵢ|e⟩/(2ω²) = −∂ln ω/∂εᵢ, where D is the dynamical matrix, and its volume parameter is the mean of γ along x, y and z. The optical modes at Γ are these. Modes within 0.005 THz share their mean. No separate long-range electric term is added to the phonons, so the splitting of longitudinal from transverse optical modes is missing at Γ and rough near it.

| Mode | THz | Mostly | γ xx | γ yy | γ zz | γ volume |
| --- | --- | --- | --- | --- | --- | --- |
| 4 | 0.76 | Bi 58% | −5.66 | 2.12 | 4.22 | 0.23 |
| 5 | 0.88 | Bi 52% | −1.73 | −1.70 | 0.42 | −1.00 |
| 6 | 0.91 | Bi 66% | 3.14 | 1.16 | 1.12 | 1.81 |
| 7 | 0.99 | Bi 65% | −1.27 | −0.84 | 1.36 | −0.25 |
| 8 | 1.06 | Cl 56% | −0.09 | −0.73 | 1.83 | 0.33 |
| 9 | 1.13 | Bi 65% | −1.56 | 1.59 | 1.91 | 0.65 |
| 10 | 1.27 | Bi 54% | 0.10 | 1.37 | 1.41 | 0.96 |
| 11 | 1.48 | Cl 73% | 1.46 | 1.78 | 1.95 | 1.73 |
| 12 | 1.53 | Cl 77% | 0.86 | 1.34 | 2.58 | 1.59 |
| 13 | 1.60 | Cl 67% | 0.19 | 0.95 | 1.52 | 0.89 |
| 14 | 1.64 | Cl 70% | 1.44 | 1.71 | 1.79 | 1.65 |
| 15 | 1.69 | Cl 62% | 0.48 | 1.08 | 1.42 | 0.99 |
| 16 | 1.84 | Cl 68% | 0.70 | 1.05 | 2.46 | 1.40 |
| 17 | 1.88 | Cl 85% | −1.22 | 1.97 | 3.12 | 1.29 |
| 18 | 1.89 | Cl 62% | −0.51 | 1.14 | 1.30 | 0.64 |
| 19 | 1.96 | Cl 78% | 0.05 | 1.12 | 2.28 | 1.15 |
| 20 | 2.08 | Cl 77% | 2.41 | 0.54 | 0.71 | 1.22 |
| 21 | 2.10 | Cl 71% | 1.04 | 0.62 | 0.55 | 0.73 |
| 22 | 2.16 | Cl 76% | 0.34 | 0.93 | 1.22 | 0.83 |
| 23 | 2.23 | Cl 59% | 0.55 | 2.58 | 1.86 | 1.66 |
| 24 | 2.27 | Cl 85% | 1.38 | 0.32 | 1.25 | 0.98 |
| 25 | 2.32 | Bi 53% | −0.58 | 1.17 | 1.30 | 0.63 |
| 26 | 2.35 | Cl 91% | 0.08 | 1.26 | 1.65 | 1.00 |
| 27 | 2.43 | Cl 83% | 0.97 | 0.40 | 1.16 | 0.84 |
| 28 | 2.52 | Cl 85% | 1.01 | 0.80 | 0.98 | 0.93 |
| 29 | 2.74 | Cl 85% | 1.37 | 1.13 | 1.07 | 1.19 |
| 30 | 2.81 | Cl 86% | 1.03 | 0.80 | 1.22 | 1.02 |
| 31 | 2.82 | Cl 88% | 1.19 | 1.85 | 1.45 | 1.50 |
| 32 | 2.89 | Cl 85% | 0.54 | 1.03 | 1.10 | 0.89 |
| 33 | 2.98 | Cl 67% | 1.07 | 0.46 | 0.82 | 0.78 |
| 34 | 3.01 | Cl 74% | 1.24 | 1.08 | 0.85 | 1.05 |
| 35 | 3.03 | Cl 81% | 1.25 | 0.55 | 0.53 | 0.78 |
| 36 | 3.11 | Cl 88% | 1.10 | 0.84 | 0.95 | 0.96 |
| 37 | 3.12 | Cl 87% | 0.86 | 0.93 | 1.05 | 0.95 |
| 38 | 3.17 | Cl 89% | 1.37 | 0.69 | 0.66 | 0.91 |
| 39 | 3.27 | Cl 93% | 1.37 | 1.30 | 1.38 | 1.35 |
| 40 | 3.27 | Cl 86% | 1.27 | 0.83 | 0.88 | 0.99 |
| 41 | 3.34 | Cl 86% | 1.06 | 0.87 | 0.81 | 0.91 |
| 42 | 3.44 | Cl 94% | 1.32 | 1.18 | 1.16 | 1.22 |
| 43 | 3.55 | Cl 82% | 1.26 | 0.80 | 0.83 | 0.96 |
| 44 | 3.55 | Cl 92% | 1.26 | 0.80 | 0.83 | 0.96 |
| 45 | 3.56 | Cl 85% | 0.84 | 0.98 | 0.78 | 0.87 |
| 46 | 3.58 | Cl 81% | 1.08 | 0.94 | 0.58 | 0.87 |
| 47 | 3.72 | Cl 86% | 0.63 | 0.90 | 0.70 | 0.74 |
| 48 | 3.72 | Cl 92% | 0.90 | 0.88 | 1.16 | 0.98 |
| 49 | 3.82 | Cl 92% | 1.42 | 0.82 | 0.74 | 0.99 |
| 50 | 3.83 | Cl 86% | 0.91 | 1.39 | 0.80 | 1.03 |
| 51 | 3.90 | Cl 90% | 1.10 | 1.00 | 0.76 | 0.96 |
| 52 | 4.00 | Cl 86% | 0.98 | 1.09 | 0.76 | 0.94 |
| 53 | 4.00 | Cl 87% | 0.98 | 1.09 | 0.76 | 0.94 |
| 54 | 4.01 | Cl 89% | 1.21 | 0.70 | 0.54 | 0.82 |
| 55 | 4.07 | Cl 91% | 1.06 | 1.21 | 0.92 | 1.06 |
| 56 | 4.07 | Cl 80% | 1.06 | 1.21 | 0.92 | 1.06 |
| 57 | 4.25 | Cl 89% | 1.20 | 0.83 | 0.66 | 0.90 |
| 58 | 4.29 | Cl 91% | 0.65 | 0.93 | 0.66 | 0.74 |
| 59 | 4.38 | Cl 93% | 1.11 | 0.66 | 0.87 | 0.88 |
| 60 | 4.43 | Cl 93% | 0.62 | 1.15 | 0.93 | 0.90 |
| 61 | 4.44 | Cl 93% | 1.51 | 0.58 | 0.67 | 0.92 |
| 62 | 4.47 | Cl 92% | 0.86 | 0.86 | 0.84 | 0.85 |
| 63 | 4.50 | Cl 85% | 1.00 | 0.84 | 0.82 | 0.89 |
| 64 | 4.60 | Cl 80% | 0.73 | 0.40 | 0.32 | 0.48 |
| 65 | 4.66 | Cl 80% | 0.98 | 0.44 | 0.44 | 0.62 |
| 66 | 4.79 | Cl 72% | 0.81 | 0.64 | 0.61 | 0.69 |
| 67 | 4.79 | Cl 86% | 0.81 | 0.64 | 0.61 | 0.69 |
| 68 | 4.95 | Cl 83% | 1.12 | 0.64 | 0.44 | 0.73 |
| 69 | 4.99 | Cl 94% | 1.14 | 0.74 | 0.55 | 0.81 |
| 70 | 5.03 | Cl 93% | 1.04 | 0.43 | 0.57 | 0.68 |
| 71 | 5.08 | Cl 95% | 1.16 | 1.03 | 1.00 | 1.06 |
| 72 | 5.20 | Cl 83% | 0.84 | 0.55 | 0.42 | 0.61 |
| 73 | 5.31 | Cl 87% | 0.66 | 0.60 | 0.47 | 0.58 |
| 74 | 5.45 | Cl 78% | 0.42 | 0.42 | 0.44 | 0.43 |
| 75 | 5.47 | Cl 84% | 0.73 | 0.61 | 0.50 | 0.61 |
| 76 | 5.61 | Cl 92% | 0.92 | 0.73 | 0.57 | 0.74 |
| 77 | 5.62 | Cl 89% | 1.33 | 0.62 | 0.28 | 0.75 |
| 78 | 5.68 | Cl 83% | 0.89 | 0.48 | 0.36 | 0.58 |
| 79 | 5.76 | Cl 89% | 0.82 | 0.55 | 0.47 | 0.61 |
| 80 | 5.77 | Cl 84% | 0.82 | 0.55 | 0.47 | 0.61 |
| 81 | 5.80 | Cl 96% | 0.96 | 0.70 | 0.45 | 0.70 |
| 82 | 5.87 | Cl 92% | 0.93 | 0.80 | 0.61 | 0.78 |
| 83 | 5.89 | Cl 96% | 1.39 | 0.43 | 0.43 | 0.75 |
| 84 | 5.90 | Cl 95% | 1.05 | 0.69 | 0.47 | 0.74 |
| 85 | 5.96 | Cl 90% | 0.92 | 0.62 | 0.55 | 0.70 |
| 86 | 5.98 | Cl 95% | 1.29 | 0.56 | 0.45 | 0.76 |
| 87 | 6.07 | Cl 87% | 1.14 | 0.67 | 0.45 | 0.76 |
| 88 | 6.09 | Cl 89% | 1.06 | 0.54 | 0.48 | 0.70 |
| 89 | 6.12 | Cl 92% | 0.80 | 0.81 | 0.53 | 0.72 |
| 90 | 6.18 | Cl 91% | 0.74 | 0.48 | 0.62 | 0.61 |
| 91 | 6.21 | Cl 89% | 0.73 | 0.52 | 0.52 | 0.59 |
| 92 | 6.30 | Cl 90% | 1.10 | 0.59 | 0.41 | 0.70 |
| 93 | 6.38 | Cl 89% | 0.34 | 0.72 | 0.45 | 0.50 |
| 94 | 6.38 | Cl 75% | 0.72 | 0.35 | 0.28 | 0.45 |
| 95 | 6.51 | Cl 81% | 0.60 | 0.43 | 0.24 | 0.42 |
| 96 | 6.67 | Cl 91% | 0.80 | 0.40 | 0.28 | 0.49 |
| 97 | 6.74 | Cl 86% | 0.66 | 0.38 | 0.30 | 0.45 |
| 98 | 6.77 | Cl 93% | 0.66 | 0.85 | 0.41 | 0.64 |
| 99 | 6.78 | Cl 78% | 0.67 | 0.45 | 0.25 | 0.46 |
| 100 | 6.82 | Cl 85% | 0.34 | 0.47 | 0.42 | 0.41 |
| 101 | 6.87 | Cl 84% | 0.83 | 0.37 | 0.26 | 0.49 |
| 102 | 6.90 | Cl 81% | 0.62 | 0.36 | 0.35 | 0.44 |
| 103 | 6.99 | Cl 88% | 0.55 | 0.73 | 0.37 | 0.55 |
| 104 | 7.03 | Cl 86% | 0.53 | 0.62 | 0.33 | 0.49 |
| 105 | 7.11 | Cl 88% | 0.34 | 0.65 | 0.38 | 0.45 |
| 106 | 7.18 | Cl 95% | 0.76 | 0.39 | 0.34 | 0.50 |
| 107 | 7.27 | Cl 92% | 0.48 | 0.64 | 0.34 | 0.49 |
| 108 | 7.28 | Cl 90% | 0.34 | 0.24 | 0.24 | 0.27 |
| 109 | 7.35 | Cl 97% | 1.10 | 0.53 | 0.36 | 0.67 |
| 110 | 7.39 | Cl 90% | −0.26 | 0.09 | 0.34 | 0.06 |
| 111 | 7.41 | Cl 97% | 0.67 | 0.53 | 0.39 | 0.53 |
| 112 | 7.50 | Cl 96% | 1.01 | 0.56 | 0.31 | 0.63 |
| 113 | 7.55 | Cl 91% | 0.68 | 0.41 | 0.23 | 0.44 |
| 114 | 7.58 | Cl 93% | 0.78 | 0.49 | 0.24 | 0.50 |
| 115 | 7.58 | Cl 89% | 0.78 | 0.49 | 0.24 | 0.50 |
| 116 | 7.66 | Cl 90% | 0.56 | 0.29 | 0.18 | 0.34 |
| 117 | 7.71 | Cl 92% | 0.11 | 0.50 | 0.20 | 0.27 |
| 118 | 7.78 | Cl 87% | 0.44 | 0.35 | 0.18 | 0.32 |
| 119 | 7.82 | Cl 97% | 0.71 | 0.32 | 0.27 | 0.43 |
| 120 | 7.96 | Cl 93% | 0.77 | 0.12 | 0.15 | 0.35 |
| 121 | 8.06 | Cl 94% | 0.12 | 0.32 | 0.26 | 0.24 |
| 122 | 8.06 | Cl 96% | 0.12 | 0.32 | 0.26 | 0.24 |
| 123 | 8.10 | Cl 86% | 0.14 | 0.17 | 0.15 | 0.15 |
| 124 | 8.17 | Cl 92% | 0.13 | 0.13 | 0.16 | 0.14 |
| 125 | 8.35 | Cl 94% | 0.19 | 0.09 | 0.15 | 0.14 |
| 126 | 8.39 | Cl 93% | 0.15 | 0.17 | 0.16 | 0.16 |
| 127 | 8.48 | Cl 89% | −0.02 | 0.14 | 0.14 | 0.09 |
| 128 | 8.49 | Cl 92% | 0.18 | 0.19 | 0.21 | 0.20 |
| 129 | 8.84 | Al 51% | 2.24 | 0.18 | 0.15 | 0.86 |
| 130 | 9.02 | Cl 92% | 0.32 | 0.33 | 0.26 | 0.30 |
| 131 | 9.03 | Cl 82% | 0.43 | 0.48 | 0.32 | 0.41 |
| 132 | 9.13 | Cl 62% | 1.27 | 0.29 | 0.25 | 0.61 |
| 133 | 9.17 | Cl 68% | 1.00 | 0.17 | 0.18 | 0.45 |
| 134 | 9.21 | Cl 93% | 0.40 | 0.28 | 0.34 | 0.34 |
| 135 | 9.23 | Cl 71% | 1.01 | 0.40 | 0.25 | 0.55 |
| 136 | 9.32 | Cl 96% | 0.49 | 0.19 | 0.16 | 0.28 |
| 137 | 9.35 | Cl 99% | 0.30 | 0.22 | 0.26 | 0.26 |
| 138 | 9.35 | Cl 98% | 0.59 | 0.27 | 0.21 | 0.36 |
| 139 | 9.40 | Cl 79% | 1.23 | 0.24 | 0.22 | 0.56 |
| 140 | 9.41 | Cl 94% | 0.60 | 0.39 | 0.40 | 0.46 |
| 141 | 9.45 | Cl 98% | 0.34 | 0.30 | 0.26 | 0.30 |
| 142 | 9.47 | Cl 79% | 1.26 | 0.32 | 0.18 | 0.59 |
| 143 | 9.88 | Cl 50% | 0.99 | 0.49 | 0.36 | 0.61 |
| 144 | 9.89 | Al 55% | 0.87 | 0.51 | 0.34 | 0.57 |
| 145 | 9.91 | Cl 58% | 1.40 | 0.36 | 0.27 | 0.68 |
| 146 | 10.30 | Al 60% | 0.74 | 0.57 | 0.34 | 0.55 |
| 147 | 10.34 | Al 54% | 1.29 | 0.47 | 0.27 | 0.67 |
| 148 | 10.61 | Al 64% | 0.50 | 0.21 | 0.22 | 0.31 |
| 149 | 10.65 | Al 67% | 0.40 | 0.25 | 0.25 | 0.30 |
| 150 | 10.70 | Al 61% | 0.72 | 0.31 | 0.30 | 0.44 |
| 151 | 10.76 | Al 64% | 0.68 | 0.54 | 0.38 | 0.53 |
| 152 | 10.88 | Al 60% | 0.85 | 0.50 | 0.32 | 0.56 |
| 153 | 11.20 | Al 62% | 0.57 | 0.39 | 0.23 | 0.40 |
| 154 | 11.31 | Al 67% | 0.29 | 0.49 | 0.28 | 0.35 |
| 155 | 11.60 | Al 68% | 0.72 | 0.21 | 0.15 | 0.36 |
| 156 | 11.72 | Al 70% | 0.15 | 0.49 | 0.36 | 0.33 |
| 157 | 12.07 | Al 71% | 0.30 | 0.25 | 0.34 | 0.30 |
| 158 | 12.23 | Al 72% | 0.49 | 0.37 | 0.23 | 0.37 |
| 159 | 12.40 | Al 72% | 0.72 | 0.33 | 0.24 | 0.43 |
| 160 | 12.45 | Al 76% | 1.21 | 0.00 | −0.03 | 0.39 |
| 161 | 12.63 | Al 74% | 0.30 | 0.44 | 0.42 | 0.39 |
| 162 | 12.68 | Al 75% | 0.37 | 0.43 | 0.28 | 0.36 |
| 163 | 12.88 | Al 76% | 0.32 | 0.48 | 0.40 | 0.40 |
| 164 | 12.96 | Al 75% | 0.00 | 0.61 | 0.53 | 0.38 |
| 165 | 13.13 | Al 78% | 0.61 | 0.35 | 0.25 | 0.40 |
| 166 | 13.19 | Al 77% | 0.50 | 0.38 | 0.32 | 0.40 |
| 167 | 13.52 | Al 76% | 0.45 | 0.40 | 0.31 | 0.39 |
| 168 | 13.87 | Al 77% | 0.45 | 0.39 | 0.28 | 0.38 |

Over the whole mesh, with the branches numbered by frequency at each wave vector:

| Branch | Range (THz) | Mean γ | Its standard deviation | Heat capacity at 300 K (k) | Mostly |
| --- | --- | --- | --- | --- | --- |
| 1 | 0.05 to 0.70 | 0.16 | 2.14 | 0.986 | Cl 50% |
| 2 | 0.15 to 0.75 | 0.31 | 1.15 | 0.999 | Bi 47% |
| 3 | 0.25 to 0.80 | 0.61 | 1.02 | 0.999 | Bi 53% |
| 4 | 0.67 to 0.87 | 0.53 | 0.83 | 0.999 | Bi 57% |
| 5 | 0.75 to 0.96 | 0.86 | 0.60 | 0.998 | Bi 54% |
| 6 | 0.85 to 1.05 | 0.95 | 0.58 | 0.998 | Bi 57% |
| 7 | 0.90 to 1.07 | 0.62 | 0.47 | 0.998 | Bi 59% |
| 8 | 0.98 to 1.22 | 0.78 | 0.34 | 0.997 | Bi 49% |
| 9 | 1.09 to 1.29 | 0.97 | 0.37 | 0.997 | Cl 55% |
| 10 | 1.16 to 1.36 | 1.24 | 0.59 | 0.997 | Cl 57% |
| 11 | 1.24 to 1.47 | 1.10 | 0.43 | 0.996 | Cl 68% |
| 12 | 1.33 to 1.53 | 1.14 | 0.43 | 0.996 | Cl 71% |
| 13 | 1.41 to 1.64 | 1.09 | 0.36 | 0.995 | Cl 73% |
| 14 | 1.53 to 1.68 | 1.07 | 0.35 | 0.995 | Cl 75% |
| 15 | 1.58 to 1.74 | 1.12 | 0.38 | 0.994 | Cl 72% |
| 16 | 1.65 to 1.88 | 1.11 | 0.40 | 0.993 | Cl 74% |
| 17 | 1.75 to 1.93 | 1.12 | 0.40 | 0.993 | Cl 73% |
| 18 | 1.81 to 2.02 | 1.10 | 0.35 | 0.992 | Cl 74% |
| 19 | 1.87 to 2.06 | 1.06 | 0.31 | 0.992 | Cl 75% |
| 20 | 1.95 to 2.12 | 1.04 | 0.25 | 0.991 | Cl 73% |
| 21 | 2.03 to 2.17 | 1.04 | 0.26 | 0.991 | Cl 72% |
| 22 | 2.09 to 2.25 | 0.96 | 0.20 | 0.990 | Cl 72% |
| 23 | 2.17 to 2.30 | 0.99 | 0.29 | 0.989 | Cl 67% |
| 24 | 2.25 to 2.38 | 0.81 | 0.21 | 0.989 | Cl 70% |
| 25 | 2.30 to 2.43 | 0.96 | 0.18 | 0.988 | Cl 68% |
| 26 | 2.33 to 2.51 | 0.87 | 0.19 | 0.988 | Cl 66% |
| 27 | 2.42 to 2.65 | 0.98 | 0.17 | 0.986 | Cl 81% |
| 28 | 2.55 to 2.70 | 1.01 | 0.14 | 0.985 | Cl 82% |
| 29 | 2.62 to 2.74 | 1.11 | 0.14 | 0.985 | Cl 82% |
| 30 | 2.68 to 2.82 | 1.15 | 0.17 | 0.984 | Cl 82% |
| 31 | 2.71 to 2.86 | 1.13 | 0.15 | 0.983 | Cl 82% |
| 32 | 2.76 to 2.94 | 1.00 | 0.17 | 0.983 | Cl 81% |
| 33 | 2.83 to 3.00 | 1.03 | 0.17 | 0.982 | Cl 80% |
| 34 | 2.91 to 3.04 | 1.00 | 0.13 | 0.981 | Cl 82% |
| 35 | 2.95 to 3.10 | 1.05 | 0.12 | 0.981 | Cl 86% |
| 36 | 3.05 to 3.13 | 1.07 | 0.15 | 0.980 | Cl 86% |
| 37 | 3.10 to 3.20 | 0.96 | 0.13 | 0.979 | Cl 87% |
| 38 | 3.16 to 3.27 | 0.92 | 0.14 | 0.978 | Cl 88% |
| 39 | 3.19 to 3.33 | 0.97 | 0.14 | 0.978 | Cl 88% |
| 40 | 3.24 to 3.38 | 1.04 | 0.15 | 0.977 | Cl 89% |
| 41 | 3.29 to 3.44 | 1.07 | 0.10 | 0.976 | Cl 89% |
| 42 | 3.35 to 3.52 | 1.06 | 0.12 | 0.975 | Cl 88% |
| 43 | 3.40 to 3.56 | 1.00 | 0.09 | 0.974 | Cl 87% |
| 44 | 3.49 to 3.59 | 0.98 | 0.08 | 0.974 | Cl 88% |
| 45 | 3.53 to 3.65 | 0.90 | 0.10 | 0.973 | Cl 87% |
| 46 | 3.59 to 3.71 | 0.94 | 0.08 | 0.972 | Cl 87% |
| 47 | 3.67 to 3.78 | 0.94 | 0.07 | 0.971 | Cl 87% |
| 48 | 3.73 to 3.83 | 0.90 | 0.08 | 0.970 | Cl 86% |
| 49 | 3.77 to 3.87 | 0.95 | 0.08 | 0.969 | Cl 87% |
| 50 | 3.83 to 3.90 | 0.93 | 0.08 | 0.969 | Cl 87% |
| 51 | 3.87 to 3.95 | 0.96 | 0.07 | 0.968 | Cl 88% |
| 52 | 3.91 to 3.99 | 0.91 | 0.10 | 0.967 | Cl 87% |
| 53 | 3.95 to 4.03 | 0.97 | 0.08 | 0.967 | Cl 89% |
| 54 | 4.00 to 4.10 | 0.97 | 0.07 | 0.966 | Cl 89% |
| 55 | 4.04 to 4.17 | 0.89 | 0.06 | 0.965 | Cl 85% |
| 56 | 4.11 to 4.22 | 0.90 | 0.07 | 0.964 | Cl 86% |
| 57 | 4.18 to 4.29 | 0.89 | 0.07 | 0.963 | Cl 88% |
| 58 | 4.23 to 4.32 | 0.87 | 0.06 | 0.962 | Cl 88% |
| 59 | 4.29 to 4.41 | 0.90 | 0.06 | 0.961 | Cl 89% |
| 60 | 4.36 to 4.46 | 0.87 | 0.06 | 0.959 | Cl 89% |
| 61 | 4.43 to 4.49 | 0.86 | 0.05 | 0.959 | Cl 90% |
| 62 | 4.44 to 4.55 | 0.86 | 0.06 | 0.958 | Cl 89% |
| 63 | 4.49 to 4.62 | 0.82 | 0.07 | 0.957 | Cl 89% |
| 64 | 4.56 to 4.69 | 0.79 | 0.13 | 0.956 | Cl 87% |
| 65 | 4.60 to 4.72 | 0.80 | 0.12 | 0.955 | Cl 86% |
| 66 | 4.66 to 4.83 | 0.76 | 0.13 | 0.953 | Cl 86% |
| 67 | 4.77 to 4.88 | 0.77 | 0.12 | 0.952 | Cl 88% |
| 68 | 4.85 to 4.96 | 0.77 | 0.13 | 0.950 | Cl 88% |
| 69 | 4.91 to 5.08 | 0.72 | 0.08 | 0.948 | Cl 88% |
| 70 | 5.00 to 5.11 | 0.70 | 0.15 | 0.947 | Cl 91% |
| 71 | 5.04 to 5.23 | 0.75 | 0.16 | 0.946 | Cl 90% |
| 72 | 5.20 to 5.33 | 0.61 | 0.06 | 0.943 | Cl 83% |
| 73 | 5.32 to 5.45 | 0.62 | 0.03 | 0.940 | Cl 84% |
| 74 | 5.42 to 5.52 | 0.60 | 0.08 | 0.939 | Cl 86% |
| 75 | 5.47 to 5.59 | 0.59 | 0.11 | 0.937 | Cl 87% |
| 76 | 5.55 to 5.66 | 0.61 | 0.07 | 0.936 | Cl 88% |
| 77 | 5.61 to 5.71 | 0.62 | 0.06 | 0.935 | Cl 87% |
| 78 | 5.66 to 5.78 | 0.59 | 0.09 | 0.933 | Cl 86% |
| 79 | 5.71 to 5.80 | 0.64 | 0.10 | 0.932 | Cl 87% |
| 80 | 5.75 to 5.86 | 0.63 | 0.07 | 0.931 | Cl 88% |
| 81 | 5.80 to 5.88 | 0.67 | 0.09 | 0.930 | Cl 90% |
| 82 | 5.83 to 5.92 | 0.69 | 0.07 | 0.929 | Cl 91% |
| 83 | 5.86 to 5.98 | 0.72 | 0.05 | 0.928 | Cl 92% |
| 84 | 5.91 to 5.99 | 0.72 | 0.06 | 0.928 | Cl 92% |
| 85 | 5.94 to 6.02 | 0.71 | 0.06 | 0.927 | Cl 92% |
| 86 | 5.98 to 6.04 | 0.72 | 0.07 | 0.926 | Cl 92% |
| 87 | 6.02 to 6.09 | 0.71 | 0.07 | 0.925 | Cl 91% |
| 88 | 6.06 to 6.12 | 0.68 | 0.06 | 0.925 | Cl 91% |
| 89 | 6.08 to 6.15 | 0.66 | 0.06 | 0.924 | Cl 91% |
| 90 | 6.11 to 6.19 | 0.67 | 0.06 | 0.923 | Cl 91% |
| 91 | 6.15 to 6.25 | 0.67 | 0.07 | 0.922 | Cl 90% |
| 92 | 6.21 to 6.39 | 0.61 | 0.06 | 0.920 | Cl 87% |
| 93 | 6.35 to 6.54 | 0.53 | 0.04 | 0.916 | Cl 85% |
| 94 | 6.38 to 6.58 | 0.51 | 0.05 | 0.915 | Cl 85% |
| 95 | 6.53 to 6.64 | 0.53 | 0.06 | 0.912 | Cl 85% |
| 96 | 6.60 to 6.72 | 0.52 | 0.06 | 0.911 | Cl 85% |
| 97 | 6.67 to 6.75 | 0.48 | 0.06 | 0.909 | Cl 87% |
| 98 | 6.72 to 6.79 | 0.45 | 0.07 | 0.908 | Cl 86% |
| 99 | 6.77 to 6.86 | 0.47 | 0.07 | 0.907 | Cl 86% |
| 100 | 6.81 to 6.90 | 0.49 | 0.07 | 0.906 | Cl 85% |
| 101 | 6.84 to 6.93 | 0.49 | 0.08 | 0.905 | Cl 86% |
| 102 | 6.89 to 6.96 | 0.47 | 0.07 | 0.904 | Cl 85% |
| 103 | 6.93 to 7.03 | 0.49 | 0.06 | 0.902 | Cl 89% |
| 104 | 6.99 to 7.08 | 0.51 | 0.05 | 0.901 | Cl 89% |
| 105 | 7.02 to 7.13 | 0.52 | 0.06 | 0.900 | Cl 89% |
| 106 | 7.05 to 7.20 | 0.48 | 0.06 | 0.898 | Cl 92% |
| 107 | 7.12 to 7.27 | 0.39 | 0.08 | 0.897 | Cl 89% |
| 108 | 7.15 to 7.36 | 0.41 | 0.07 | 0.895 | Cl 90% |
| 109 | 7.24 to 7.40 | 0.39 | 0.10 | 0.893 | Cl 91% |
| 110 | 7.32 to 7.47 | 0.42 | 0.09 | 0.891 | Cl 92% |
| 111 | 7.39 to 7.49 | 0.46 | 0.06 | 0.890 | Cl 93% |
| 112 | 7.43 to 7.56 | 0.46 | 0.06 | 0.888 | Cl 94% |
| 113 | 7.52 to 7.63 | 0.42 | 0.07 | 0.886 | Cl 92% |
| 114 | 7.57 to 7.66 | 0.45 | 0.05 | 0.885 | Cl 93% |
| 115 | 7.59 to 7.73 | 0.43 | 0.09 | 0.884 | Cl 93% |
| 116 | 7.66 to 7.81 | 0.41 | 0.06 | 0.882 | Cl 92% |
| 117 | 7.70 to 7.84 | 0.38 | 0.07 | 0.881 | Cl 92% |
| 118 | 7.76 to 7.86 | 0.33 | 0.05 | 0.879 | Cl 90% |
| 119 | 7.81 to 7.95 | 0.33 | 0.05 | 0.878 | Cl 93% |
| 120 | 7.93 to 7.98 | 0.29 | 0.04 | 0.875 | Cl 92% |
| 121 | 7.98 to 8.05 | 0.32 | 0.08 | 0.874 | Cl 94% |
| 122 | 8.00 to 8.10 | 0.19 | 0.11 | 0.872 | Cl 91% |
| 123 | 8.07 to 8.12 | 0.11 | 0.06 | 0.871 | Cl 94% |
| 124 | 8.13 to 8.19 | 0.23 | 0.03 | 0.869 | Cl 89% |
| 125 | 8.17 to 8.37 | 0.18 | 0.04 | 0.866 | Cl 91% |
| 126 | 8.23 to 8.42 | 0.19 | 0.06 | 0.864 | Cl 92% |
| 127 | 8.38 to 8.48 | 0.13 | 0.04 | 0.862 | Cl 91% |
| 128 | 8.41 to 8.49 | 0.15 | 0.04 | 0.861 | Cl 91% |
| 129 | 8.85 to 9.02 | 0.59 | 0.24 | 0.845 | Cl 72% |
| 130 | 9.00 to 9.04 | 0.37 | 0.04 | 0.843 | Cl 88% |
| 131 | 9.03 to 9.18 | 0.54 | 0.20 | 0.841 | Cl 76% |
| 132 | 9.09 to 9.20 | 0.49 | 0.11 | 0.839 | Cl 74% |
| 133 | 9.17 to 9.23 | 0.42 | 0.10 | 0.837 | Cl 85% |
| 134 | 9.19 to 9.25 | 0.47 | 0.15 | 0.837 | Cl 83% |
| 135 | 9.24 to 9.32 | 0.38 | 0.17 | 0.834 | Cl 84% |
| 136 | 9.32 to 9.35 | 0.30 | 0.05 | 0.833 | Cl 95% |
| 137 | 9.34 to 9.39 | 0.35 | 0.05 | 0.832 | Cl 92% |
| 138 | 9.35 to 9.42 | 0.40 | 0.06 | 0.832 | Cl 91% |
| 139 | 9.38 to 9.44 | 0.48 | 0.03 | 0.831 | Cl 85% |
| 140 | 9.41 to 9.46 | 0.43 | 0.03 | 0.830 | Cl 93% |
| 141 | 9.44 to 9.55 | 0.44 | 0.09 | 0.828 | Cl 83% |
| 142 | 9.47 to 9.64 | 0.56 | 0.05 | 0.827 | Cl 72% |
| 143 | 9.86 to 9.93 | 0.62 | 0.02 | 0.815 | Cl 50% |
| 144 | 9.88 to 9.98 | 0.62 | 0.02 | 0.814 | Cl 51% |
| 145 | 9.91 to 10.31 | 0.59 | 0.04 | 0.807 | Al 54% |
| 146 | 10.30 to 10.37 | 0.61 | 0.04 | 0.800 | Al 57% |
| 147 | 10.34 to 10.52 | 0.53 | 0.06 | 0.798 | Al 58% |
| 148 | 10.48 to 10.65 | 0.41 | 0.04 | 0.793 | Al 62% |
| 149 | 10.60 to 10.76 | 0.34 | 0.06 | 0.789 | Al 66% |
| 150 | 10.68 to 10.95 | 0.43 | 0.07 | 0.784 | Al 64% |
| 151 | 10.77 to 11.10 | 0.48 | 0.07 | 0.779 | Al 63% |
| 152 | 10.89 to 11.22 | 0.46 | 0.05 | 0.774 | Al 65% |
| 153 | 11.20 to 11.41 | 0.36 | 0.03 | 0.767 | Al 65% |
| 154 | 11.32 to 11.60 | 0.38 | 0.03 | 0.761 | Al 67% |
| 155 | 11.56 to 11.80 | 0.39 | 0.04 | 0.754 | Al 68% |
| 156 | 11.68 to 12.03 | 0.35 | 0.03 | 0.747 | Al 70% |
| 157 | 11.98 to 12.26 | 0.37 | 0.05 | 0.739 | Al 72% |
| 158 | 12.11 to 12.35 | 0.35 | 0.04 | 0.733 | Al 73% |
| 159 | 12.27 to 12.52 | 0.36 | 0.03 | 0.729 | Al 74% |
| 160 | 12.40 to 12.67 | 0.36 | 0.04 | 0.723 | Al 75% |
| 161 | 12.55 to 12.78 | 0.38 | 0.04 | 0.718 | Al 75% |
| 162 | 12.68 to 12.88 | 0.37 | 0.03 | 0.713 | Al 76% |
| 163 | 12.81 to 12.99 | 0.38 | 0.03 | 0.709 | Al 76% |
| 164 | 12.90 to 13.09 | 0.39 | 0.03 | 0.706 | Al 76% |
| 165 | 12.97 to 13.21 | 0.40 | 0.03 | 0.701 | Al 77% |
| 166 | 13.13 to 13.27 | 0.42 | 0.03 | 0.698 | Al 77% |
| 167 | 13.22 to 13.51 | 0.41 | 0.04 | 0.693 | Al 77% |
| 168 | 13.51 to 14.53 | 0.38 | 0.01 | 0.669 | Al 76% |

#### Expansion to first order

Warming at a fixed cell builds up a thermal pressure, positive in compression, whose slope with temperature is Σ c·γᵢ/V over the modes, where c is a mode's heat capacity. Letting the cell yield turns that into α = S·Σ c·γ/V. At 300 K, Cv = 2.7179 k per atom and V = 24.593 Å³ per atom, so Cv/V = 1.5258 MPa/K.

| Direction | γ, weighted by heat capacity | Thermal pressure's slope (MPa/K) | α (10⁻⁶/K) |
| --- | --- | --- | --- |
| xx | 0.687 | 1.048 | 9.17 |
| yy | 0.632 | 0.964 | −47.42 |
| zz | 0.710 | 1.084 | 101.73 |
| yz | −0.076 | −0.115 | −23.41 |
| xz | 0.020 | 0.030 | 18.10 |
| xy | 0.083 | 0.126 | 31.27 |

The first three add up to a volume coefficient of 63.5×10⁻⁶/K, and the shears are engineering strains. The tensor's principal values are −52.7, 12.8, 103.3×10⁻⁶/K. Zero-point motion alone swells the static cell by 0.69% in volume. The heat capacity at constant pressure adds T·V·α·C·α, which is 0.0435 k per atom at 300 K.

| T (K) | γ = αBV/Cv | α along a (10⁻⁶/K) | along b | along c | α volume | Volume over the static one (%) | Cp (J/(K mol of atoms)) |
| --- | --- | --- | --- | --- | --- | --- | --- |
| 30 | 1.163 | −2.55 | −22.57 | 48.21 | 17.27 | 0.707 | 3.162 |
| 40 | 1.076 | −2.01 | −23.88 | 56.63 | 23.95 | 0.728 | 4.744 |
| 50 | 0.993 | −1.16 | −24.41 | 62.65 | 29.67 | 0.755 | 6.368 |
| 75 | 0.841 | 1.25 | −24.46 | 71.93 | 40.39 | 0.843 | 10.254 |
| 100 | 0.751 | 3.36 | −24.08 | 77.14 | 47.51 | 0.954 | 13.515 |
| 125 | 0.698 | 4.98 | −23.78 | 80.45 | 52.33 | 1.079 | 16.050 |
| 150 | 0.664 | 6.19 | −23.60 | 82.71 | 55.69 | 1.214 | 17.965 |
| 200 | 0.627 | 7.75 | −23.48 | 85.50 | 59.82 | 1.504 | 20.503 |
| 250 | 0.608 | 8.65 | −23.47 | 87.07 | 62.10 | 1.809 | 22.007 |
| 300 | 0.597 | 9.19 | −23.48 | 88.02 | 63.48 | 2.123 | 22.959 |

Under 30 K the mesh is too coarse for the few modes that count. By 350 K the strain from warming has passed 1.7% in the mean or 3% in one direction, and a theory of first order gives no value.

#### The quasi-harmonic approximation over volume

At each of these volumes the cell's shape and the atoms were relaxed in the static potential, and the phonons were calculated again. Energies are in meV per atom, the static one being measured from the static minimum.

| Change (%) | Volume (Å³/atom) | Static energy | Static pressure (GPa) | Lowest mode (THz) | Mean (THz) | Phonons' free energy at 0 K | 300 K | 600 K | 900 K | In the fit |
| --- | --- | --- | --- | --- | --- | --- | --- | --- | --- | --- |
| −3.5 | 23.732 | 1.49 | 0.574 | 0.15i | 6.257 | 38.81 | −10.95 | −135.50 | −299.29 | no |
| −2.0 | 24.101 | 0.47 | 0.313 | 0.04 | 6.218 | 38.57 | −11.60 | −136.76 | −301.17 | yes |
| −1.0 | 24.347 | 0.11 | 0.151 | 0.06 | 6.192 | 38.41 | −12.05 | −137.61 | −302.44 | yes |
| 0.0 | 24.593 | 0.00 | 0.000 | 0.05 | 6.167 | 38.26 | −12.53 | −138.53 | −303.82 | yes |
| 1.0 | 24.839 | 0.11 | −0.136 | 0.06 | 6.143 | 38.11 | −12.99 | −139.43 | −305.15 | yes |
| 2.0 | 25.085 | 0.41 | −0.258 | 0.06 | 6.121 | 37.97 | −13.44 | −140.28 | −306.42 | yes |
| 3.5 | 25.454 | 1.19 | −0.414 | 0.05 | 6.092 | 37.79 | −14.07 | −141.51 | −308.25 | yes |
| 5.0 | 25.823 | 2.29 | −0.536 | 0.04 | 6.068 | 37.64 | −14.66 | −142.64 | −309.93 | yes |
| 7.0 | 26.315 | 4.13 | −0.651 | 0.05i | 6.043 | 37.49 | −15.33 | −143.96 | −311.90 | no |
| 9.5 | 26.930 | 6.78 | −0.716 | 0.14i | 6.027 | 37.39 | −15.85 | −144.92 | −313.29 | no |

Modes that are imaginary or under 0.1 THz are left out of the sums, and take their entropy with them. So the fit uses the longest run of volumes round the static one in which a real lowest mode keeps a third of its frequency, the share that is left out changes by under 0.05%, the cell relaxed, and the results lie on smooth curves.

The static energy is fitted by a third-order Birch–Murnaghan curve, which gives the calculated pressures within 0.01 GPa, and the phonons' free energy by a parabola, which misses it at 300 K by at most 0.021 meV per atom. Their sum F is least at the equilibrium volume. There B = V·∂²F/∂V², α = (∂s/∂V)/B with s the entropy, and Cp = Cv + T·V·B·α².

| T (K) | Volume (Å³/atom) | B (GPa) | α volume (10⁻⁶/K) | The same to first order | Cp (J/(K mol of atoms)) |
| --- | --- | --- | --- | --- | --- |
| 0 | 24.7560 | 14.1 | 0.0 | 0.0 | 0.000 |
| 50 | 24.7740 | 13.9 | 30.8 | 29.7 | 6.399 |
| 75 | 24.7964 | 13.7 | 41.8 | 40.4 | 10.281 |
| 100 | 24.8248 | 13.6 | 49.2 | 47.5 | 13.533 |
| 125 | 24.8571 | 13.4 | 54.4 | 52.3 | 16.058 |
| 150 | 24.8924 | 13.3 | 58.3 | 55.7 | 17.963 |
| 200 | 24.9686 | 12.9 | 63.4 | 59.8 | 20.477 |
| 250 | 25.0499 | 12.6 | 66.7 | 62.1 | 21.959 |
| 300 | 25.1351 | 12.3 | 69.2 | 63.5 | 22.891 |
| 350 | 25.2234 | 11.9 | 71.1 | none | 23.513 |
| 400 | 25.3146 | 11.6 | 72.8 | none | 23.954 |
| 450 | 25.4080 | 11.3 | 74.4 | none | 24.282 |
| 500 | 25.5035 | 11.0 | 75.8 | none | 24.536 |
| 600 | 25.7011 | 10.4 | 78.5 | none | 24.910 |

By 700 K the least free energy has left the volumes in the fit, and no value is given.

#### Error bars

The first-order calculation was repeated with a supercell of 672 atoms, a mesh of 6×6×4 and strains of ±1.0%. Its lowest mode is 0.24i THz. At 300 K the two runs give the following.

| Run | α along a (10⁻⁶/K) | along b | along c | α volume | γ = αBV/Cv | Static B (GPa) | Cp (J/(K mol of atoms)) | Entropy (J/(K mol of atoms)) |
| --- | --- | --- | --- | --- | --- | --- | --- | --- |
| Main | 9.19 | −23.48 | 88.02 | 63.48 | 0.60 | 14.35 | 22.96 | 31.50 |
| Repeated | 9.19 | −24.92 | 90.90 | 63.44 | 0.60 | 14.38 | 22.96 | 31.48 |

The fit over volume was repeated without an outer volume.

| Fit | B (GPa) | α volume (10⁻⁶/K) |
| --- | --- | --- |
| All volumes | 12.26 | 69.15 |
| Without the smallest | 12.59 | 67.57 |
| Without the largest | 12.09 | 71.28 |

The potential was tested against r²SCAN+rVV10 in a cell of 56 atoms of ordering F3-1, at rest and with every atom moved at random by about 0.06 Å along each axis, one way and then the opposite way. The part of the forces that changes sign is harmonic, and the part that keeps its sign is anharmonic.

| Part | DFT's rms force (eV/Å) | The potential's over DFT's, by least squares | Rms miss |
| --- | --- | --- | --- |
| Harmonic | 0.4872 | 1.00 | 3% |
| Anharmonic | 0.0979 | 1.00 | 3% |

Scaling each set of constants to match DFT gives a further row. The expansion goes as the cubic constants over the square of the harmonic ones, γ as their plain ratio, B as the harmonic ones, and the entropy as −1.5R times their logarithm.

| Value | Source | Arithmetic | Change |
| --- | --- | --- | --- |
| Volume expansion, first order (10⁻⁶/K) | supercell, mesh and strain | 63.44 − 63.48 | −0.04 |
| Volume expansion, first order (10⁻⁶/K) | the two theories | 69.15 − 63.48 | 5.67 |
| Volume expansion, first order (10⁻⁶/K) | the potential against DFT | 63.48 × (1.00²/1.00 − 1) | 0.00 |
| Volume expansion, quasi-harmonic over volume (10⁻⁶/K) | the two theories | 63.48 − 69.15 | −5.67 |
| Volume expansion, quasi-harmonic over volume (10⁻⁶/K) | the fit's range | 71.28 − 69.15 | 2.13 |
| Volume expansion, quasi-harmonic over volume (10⁻⁶/K) | the potential against DFT | 69.15 × (1.00²/1.00 − 1) | 0.00 |
| Grüneisen parameter, αBV/Cv | supercell, mesh and strain | 0.60 − 0.60 | 0.00 |
| Grüneisen parameter, αBV/Cv | the two theories | 5.67 × 0.0094, which is BV/Cv in 10⁶ K | 0.05 |
| Grüneisen parameter, αBV/Cv | the potential against DFT | 0.60 × (1.00/1.00 − 1) | 0.00 |
| Cp (J/(K mol of atoms)) | supercell, mesh and strain | 22.96 − 22.96 | 0.00 |
| Cp (J/(K mol of atoms)) | the expansion's bar | 2 × 5.67/168.78 × 0.36, which is Cp − Cv; 168.78 is the sum of the principal expansions without their signs | 0.02 |
| Vibrational entropy (J/(K mol of atoms)) | supercell, mesh and strain | 31.48 − 31.50 | −0.02 |
| Vibrational entropy (J/(K mol of atoms)) | the potential against DFT | 1.5R × ln 1.00 | 0.00 |
| Static bulk modulus (GPa) | supercell, mesh and strain | 14.38 − 14.35 | 0.03 |
| Static bulk modulus (GPa) | the potential against DFT | 14.35 × (1/1.00 − 1) | 0.00 |
| Bulk modulus, quasi-harmonic over volume (GPa) | the fit's range | 12.59 − 12.26 | 0.33 |
| Bulk modulus, quasi-harmonic over volume (GPa) | the potential against DFT | 12.26 × (1/1.00 − 1) | 0.00 |

A value's bar is the root of the sum of the squares of its changes, and at least one in the last place that is printed.

### The polymorph's values

| At 300 K | Value | Error bar | The bar covers | Spread among orderings |
| --- | --- | --- | --- | --- |
| Volume expansion, first order (10⁻⁶/K) | 69.2 | ±13.4 | supercell, mesh and strain; the two theories; the potential against DFT | 3.3 |
| Grüneisen parameter, αBV/Cv | 0.67 | ±0.13 | supercell, mesh and strain; the two theories; the potential against DFT | 0.04 |
| Cp (J/(K mol of atoms)) | 22.97 | ±0.13 | supercell, mesh and strain; the expansion's bar | 0.01 |
| Vibrational entropy (J/(K mol of atoms)) | 31.60 | ±0.18 | supercell, mesh and strain; the potential against DFT | 0.06 |
| Static bulk modulus (GPa) | 14.9 | ±0.1 | supercell, mesh and strain; the potential against DFT | 0.3 |
| Cp (J/(g K)) | 0.496 | ±0.003 | supercell, mesh and strain; the expansion's bar | 0.000 |
| Debye temperature of the hot limit, from the mean square frequency (K) | 433 | not calculated | nothing | 1 |

The linear expansion of ordering F3-2 at 300 K, to first order and in 10⁻⁶/K, is:

| Run | Along a | Along b | Along c | Least principal value | Middle | Greatest |
| --- | --- | --- | --- | --- | --- | --- |
| Main | 26.1 | 10.1 | 21.1 | 10.1 | 16.5 | 44.5 |
| Repeated with other settings | 30.8 | 9.1 | 19.0 | 9.1 | 16.8 | 46.2 |

As a test, six supercells were drawn from the harmonic phonons' own distribution of displacements, with zero-point motion. This is the rms force that the harmonic constants miss in them, as a share of the whole, at the first of 100, 300 and 600 K where it passes 40%. A large share need not shift an element's mean frequency much.

| T (K) | All atoms of ordering F3-2 | Al | Cl | Bi |
| --- | --- | --- | --- | --- |
| 600 | 39% | 42% | 37% | 40% |

| T (K) | All atoms of ordering F3-1 | Al | Cl | Bi |
| --- | --- | --- | --- | --- |
| 600 | 40% | 42% | 38% | 43% |

Each error bar is the weighted mean of the orderings' own. No bar covers anharmonicity beyond the quasi-harmonic level or the functional's error. The test against DFT enters only as overall ratios of the forces in a fixed cell, and strains nothing, so the potential's error can be far over these bars, most of all in the bulk modulus. With the force constants interpolated between the supercell's own wave vectors, ordering F3-2 has imaginary modes down to 0.02i THz, which are left out of any sum that meets them. They may be artefacts of that interpolation. For Al in ordering F3-2 42% of the rms force isn't harmonic at 600 K, so that element's motion is rough from there. For Bi in ordering F3-1 43% of the rms force isn't harmonic at 600 K, so that element's motion is rough from there. No separate long-range electric term is added to the phonons, so the splitting of longitudinal from transverse optical modes is missing at Γ and rough near it. Values above room temperature assume that the phase survives.

## Inelastic neutron scattering of polymorph F3

The phonons here are calculated in the learned interatomic potential that was used for the structure search.

A neutron that creates a phonon loses that phonon's energy, so the scattering at each momentum transfer Q maps the spectrum. For one mode of angular frequency ω and eigenvector e, the strength is |Σ b·exp(−Q·U·Q/2)·(Q·e)/√m|²·(n + 1)·ħ/(2ω). Σ runs over the primitive cell's N atoms, b is the natural element's coherent scattering length in pymatgen's table, U the atom's mean square displacement, m its mass and n the mode's occupation. The dynamical matrix is taken at Q with the atoms' positions in its phases, so e already holds the phase factor through which the atoms interfere. S(Q, E) is the sum of the strengths in an energy bin, averaged over the directions of Q, and divided by N and by the bin's width. Modes under 0.1 THz are left out.

Polymorph F3 is an ensemble of orderings. This covers ordering F3-2 (C2, 56 atoms) and ordering F3-1 (P-1, 56 atoms), which stand for 73% and 24% of its weight at 300 K, each for itself and for any uncalculated orderings that are assigned to it.

### Ordering F3-2

The phonons are the learned potential's, from a supercell of 224 atoms. In each of 40 shells of Q, 0.25 1/Å thick, 100 vectors were drawn at random. The table gives S(Q, E) in thousandths of fm² per meV and atom, averaged over ranges of Q in 1/Å. Empty rows are skipped. Below the optical modes the scattering comes from few of the vectors, and is the least sure. Warming fills the low modes, but its thermal factor also weakens every one-phonon line, so the warm spectrum can lie under the cold one at high energies.

| Energy (meV) | 20 K, Q 0 to 2 | 20 K, Q 2 to 4 | 20 K, Q 4 to 6 | 20 K, Q 6 to 8 | 20 K, Q 8 to 10 | 300 K, Q 2 to 10 |
| --- | --- | --- | --- | --- | --- | --- |
| 0.0 to 1.5 | 4.1 | 189.2 | 383.0 | 638.6 | 848.9 | 2049.4 |
| 1.5 to 3.0 | 7.8 | 198.1 | 450.9 | 775.4 | 1166.9 | 1622.2 |
| 3.0 to 4.6 | 8.1 | 144.9 | 360.2 | 616.3 | 863.3 | 929.1 |
| 4.6 to 6.1 | 7.1 | 105.5 | 263.3 | 435.3 | 671.1 | 596.7 |
| 6.1 to 7.6 | 9.4 | 110.3 | 265.5 | 448.2 | 613.9 | 452.1 |
| 7.6 to 9.1 | 8.3 | 87.1 | 221.2 | 386.6 | 548.9 | 328.4 |
| 9.1 to 10.7 | 8.5 | 75.3 | 183.4 | 312.4 | 442.6 | 214.0 |
| 10.7 to 12.2 | 7.9 | 72.6 | 180.9 | 309.6 | 453.9 | 212.3 |
| 12.2 to 13.7 | 10.7 | 91.3 | 230.4 | 386.5 | 586.0 | 249.6 |
| 13.7 to 15.2 | 9.6 | 81.1 | 202.2 | 349.1 | 522.2 | 218.5 |
| 15.2 to 16.7 | 7.8 | 63.6 | 153.6 | 274.6 | 392.4 | 161.2 |
| 16.7 to 18.3 | 9.6 | 67.9 | 172.2 | 303.6 | 435.6 | 165.2 |
| 18.3 to 19.8 | 7.3 | 49.6 | 122.8 | 210.9 | 307.6 | 111.2 |
| 19.8 to 21.3 | 6.2 | 43.2 | 106.4 | 191.0 | 271.1 | 90.1 |
| 21.3 to 22.8 | 4.7 | 37.4 | 86.1 | 158.5 | 226.2 | 70.5 |
| 22.8 to 24.4 | 6.7 | 55.1 | 127.8 | 237.0 | 350.8 | 109.4 |
| 24.4 to 25.9 | 6.8 | 55.9 | 138.0 | 246.1 | 365.8 | 117.0 |
| 25.9 to 27.4 | 5.0 | 35.8 | 89.9 | 158.0 | 236.6 | 68.4 |
| 27.4 to 28.9 | 5.7 | 38.9 | 96.1 | 171.5 | 253.9 | 67.4 |
| 28.9 to 30.4 | 5.9 | 37.9 | 90.3 | 167.3 | 237.1 | 64.9 |
| 30.4 to 32.0 | 6.7 | 40.9 | 104.2 | 182.0 | 262.3 | 72.5 |
| 32.0 to 33.5 | 3.8 | 23.2 | 59.3 | 103.7 | 152.8 | 40.0 |
| 33.5 to 35.0 | 7.0 | 38.7 | 100.1 | 172.1 | 245.5 | 61.5 |
| 35.0 to 36.5 | 0.0 | 0.2 | 0.5 | 1.7 | 2.7 | 0.6 |
| 36.5 to 38.1 | 5.5 | 26.9 | 63.7 | 115.2 | 157.0 | 43.3 |
| 38.1 to 39.6 | 7.2 | 33.7 | 81.4 | 146.9 | 210.4 | 62.6 |
| 39.6 to 41.1 | 2.5 | 9.1 | 28.9 | 48.4 | 65.4 | 17.8 |
| 41.1 to 42.6 | 0.9 | 3.4 | 10.7 | 21.1 | 28.6 | 7.7 |
| 42.6 to 44.1 | 1.2 | 4.1 | 15.2 | 24.8 | 34.9 | 9.6 |
| 44.1 to 45.7 | 1.1 | 3.6 | 13.0 | 22.1 | 29.5 | 7.3 |
| 45.7 to 47.2 | 0.7 | 2.7 | 10.0 | 16.0 | 21.1 | 5.5 |
| 47.2 to 48.7 | 0.8 | 2.6 | 8.7 | 16.0 | 21.2 | 5.6 |
| 48.7 to 50.2 | 1.2 | 4.1 | 14.1 | 25.3 | 34.2 | 8.7 |
| 50.2 to 51.7 | 1.0 | 3.0 | 10.3 | 19.0 | 25.1 | 6.8 |
| 51.7 to 53.3 | 0.8 | 2.9 | 10.2 | 18.0 | 24.2 | 6.6 |
| 53.3 to 54.8 | 0.8 | 2.7 | 11.0 | 18.6 | 27.0 | 6.8 |
| 54.8 to 56.3 | 0.2 | 0.7 | 2.8 | 3.7 | 5.6 | 1.5 |
| 56.3 to 57.8 | 0.1 | 0.5 | 1.6 | 2.6 | 2.9 | 0.9 |
| 57.8 to 59.4 | 0.0 | 0.1 | 0.4 | 0.9 | 0.7 | 0.2 |

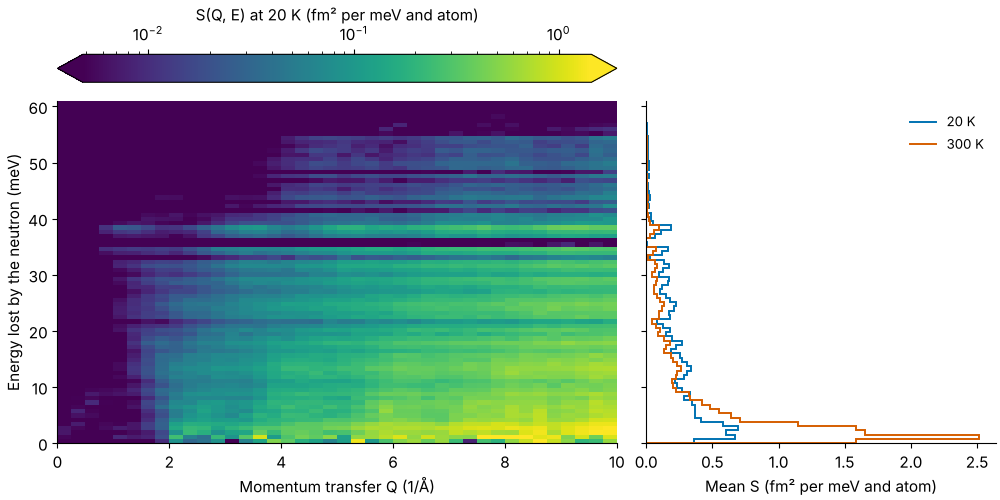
The coherent one-phonon scattering by a powder of ordering F3-2 at 20 K (left, on a logarithmic scale), and its mean over Q from 2 to 10 1/Å at two temperatures (right). The speckle comes from sampling 100 vectors in each shell of Q.

These are the peaks of the mean spectrum at 20 K. A peak is a bin, 0.76 meV wide, that stands over three combined standard errors above the dip between it and any higher one. The search starts after the first bin that lies wholly above 0.1 THz, and at most the ten highest are listed.

| Energy (meV) | THz | S (fm² per meV and atom) | Standard error of S over ten batches of directions |
| --- | --- | --- | --- |
| 2.7 | 0.64 | 0.6918 | ±0.0190 |
| 8.8 | 2.12 | 0.3336 | ±0.0036 |
| 13.3 | 3.22 | 0.3410 | ±0.0031 |
| 17.9 | 4.32 | 0.2676 | ±0.0028 |
| 20.2 | 4.88 | 0.1793 | ±0.0022 |
| 24.7 | 5.98 | 0.2231 | ±0.0025 |
| 29.3 | 7.08 | 0.1707 | ±0.0018 |
| 31.6 | 7.64 | 0.1696 | ±0.0021 |
| 34.6 | 8.37 | 0.1622 | ±0.0015 |
| 38.4 | 9.29 | 0.1866 | ±0.0027 |

### Ordering F3-1

The phonons are the learned potential's, from a supercell of 1680 atoms. In each of 40 shells of Q, 0.25 1/Å thick, 100 vectors were drawn at random. The table gives S(Q, E) in thousandths of fm² per meV and atom, averaged over ranges of Q in 1/Å. Empty rows are skipped. Below the optical modes the scattering comes from few of the vectors, and is the least sure. Warming fills the low modes, but its thermal factor also weakens every one-phonon line, so the warm spectrum can lie under the cold one at high energies.

| Energy (meV) | 20 K, Q 0 to 2 | 20 K, Q 2 to 4 | 20 K, Q 4 to 6 | 20 K, Q 6 to 8 | 20 K, Q 8 to 10 | 300 K, Q 2 to 10 |
| --- | --- | --- | --- | --- | --- | --- |
| 0.0 to 1.6 | 1.7 | 205.3 | 141.8 | 230.7 | 465.0 | 1282.6 |
| 1.6 to 3.1 | 6.8 | 159.5 | 359.7 | 662.7 | 805.7 | 1473.3 |
| 3.1 to 4.7 | 7.9 | 153.3 | 360.2 | 572.2 | 885.4 | 1025.5 |
| 4.7 to 6.2 | 8.8 | 116.3 | 257.1 | 462.0 | 659.5 | 673.3 |
| 6.2 to 7.8 | 10.1 | 107.2 | 269.9 | 482.1 | 651.7 | 532.7 |
| 7.8 to 9.4 | 9.5 | 92.9 | 239.0 | 399.0 | 554.3 | 387.3 |
| 9.4 to 10.9 | 7.2 | 66.8 | 159.3 | 278.5 | 426.1 | 239.1 |
| 10.9 to 12.5 | 10.1 | 87.0 | 214.5 | 374.5 | 566.6 | 280.8 |
| 12.5 to 14.1 | 10.4 | 84.8 | 227.4 | 373.6 | 560.6 | 284.6 |
| 14.1 to 15.6 | 8.5 | 69.6 | 170.2 | 322.5 | 462.4 | 227.7 |
| 15.6 to 17.2 | 9.4 | 77.5 | 201.8 | 342.3 | 515.5 | 239.3 |
| 17.2 to 18.7 | 9.0 | 65.9 | 170.4 | 290.2 | 437.2 | 194.0 |
| 18.7 to 20.3 | 6.0 | 45.0 | 111.4 | 189.5 | 290.9 | 120.3 |
| 20.3 to 21.9 | 5.4 | 35.1 | 90.5 | 151.5 | 231.5 | 86.5 |
| 21.9 to 23.4 | 4.6 | 36.2 | 89.5 | 158.0 | 233.9 | 85.2 |
| 23.4 to 25.0 | 8.3 | 66.7 | 163.8 | 307.5 | 432.7 | 163.7 |
| 25.0 to 26.6 | 5.1 | 44.1 | 102.6 | 199.1 | 288.7 | 103.7 |
| 26.6 to 28.1 | 4.7 | 33.3 | 84.1 | 149.6 | 221.9 | 72.3 |
| 28.1 to 29.7 | 6.6 | 45.7 | 110.4 | 202.3 | 289.9 | 91.4 |
| 29.7 to 31.2 | 5.0 | 33.6 | 83.3 | 153.5 | 212.2 | 69.8 |
| 31.2 to 32.8 | 6.0 | 37.0 | 96.0 | 171.9 | 253.0 | 80.4 |
| 32.8 to 34.4 | 5.2 | 29.7 | 76.4 | 135.3 | 198.7 | 56.8 |
| 34.4 to 35.9 | 2.9 | 15.3 | 39.0 | 70.7 | 104.4 | 29.9 |
| 35.9 to 37.5 | 2.4 | 10.9 | 29.4 | 48.6 | 68.4 | 22.1 |
| 37.5 to 39.1 | 9.0 | 41.3 | 99.2 | 185.8 | 254.9 | 85.6 |
| 39.1 to 40.6 | 2.2 | 9.1 | 24.4 | 43.1 | 64.0 | 20.7 |
| 40.6 to 42.2 | 1.7 | 5.8 | 17.8 | 32.0 | 45.0 | 14.1 |
| 42.2 to 43.7 | 1.4 | 5.3 | 17.9 | 30.9 | 42.1 | 13.4 |
| 43.7 to 45.3 | 1.2 | 4.9 | 15.2 | 24.3 | 35.6 | 10.3 |
| 45.3 to 46.9 | 1.0 | 3.2 | 10.4 | 16.6 | 23.7 | 7.1 |
| 46.9 to 48.4 | 0.8 | 2.9 | 9.3 | 16.0 | 24.3 | 7.0 |
| 48.4 to 50.0 | 0.6 | 2.1 | 7.6 | 13.0 | 19.7 | 5.5 |
| 50.0 to 51.5 | 0.8 | 2.7 | 9.7 | 16.3 | 22.2 | 6.8 |
| 51.5 to 53.1 | 0.9 | 2.7 | 10.0 | 16.9 | 25.0 | 7.2 |
| 53.1 to 54.7 | 1.1 | 3.4 | 12.6 | 20.6 | 33.6 | 9.1 |
| 54.7 to 56.2 | 0.4 | 1.2 | 4.6 | 7.7 | 11.5 | 3.2 |
| 56.2 to 57.8 | 0.1 | 0.4 | 0.8 | 2.6 | 2.7 | 0.8 |
| 57.8 to 59.4 | 0.1 | 0.4 | 1.7 | 2.5 | 1.9 | 0.9 |
| 59.4 to 60.9 | 0.0 | 0.1 | 0.3 | 0.6 | 0.4 | 0.2 |

These are the peaks of the mean spectrum at 20 K. A peak is a bin, 0.78 meV wide, that stands over three combined standard errors above the dip between it and any higher one. The search starts after the first bin that lies wholly above 0.1 THz, and at most the ten highest are listed.

| Energy (meV) | THz | S (fm² per meV and atom) | Standard error of S over ten batches of directions |
| --- | --- | --- | --- |
| 3.5 | 0.85 | 0.5792 | ±0.0133 |
| 11.3 | 2.74 | 0.3377 | ±0.0056 |
| 13.7 | 3.30 | 0.3191 | ±0.0089 |
| 16.0 | 3.87 | 0.3261 | ±0.0048 |
| 18.4 | 4.44 | 0.2645 | ±0.0048 |
| 20.7 | 5.00 | 0.1878 | ±0.0029 |
| 24.6 | 5.95 | 0.2757 | ±0.0040 |
| 28.5 | 6.89 | 0.1766 | ±0.0032 |
| 31.6 | 7.65 | 0.1565 | ±0.0021 |
| 38.7 | 9.35 | 0.1854 | ±0.0022 |

### Limits

As a test, six supercells were drawn from the harmonic phonons' own distribution of displacements, with zero-point motion. This is the rms force that the harmonic constants miss in them, as a share of the whole, at the first of 100, 300 and 600 K where it passes 40%. A large share need not shift an element's mean frequency much.

| T (K) | All atoms of ordering F3-2 | Al | Cl | Bi |
| --- | --- | --- | --- | --- |
| 600 | 39% | 42% | 37% | 40% |

| T (K) | All atoms of ordering F3-1 | Al | Cl | Bi |
| --- | --- | --- | --- | --- |
| 600 | 40% | 42% | 38% | 43% |

The bars cover the sampling alone. Incoherent scattering, absorption, scattering by several phonons and the modes' widths are left out, as is which Q and E an instrument can reach. With the force constants interpolated between the supercell's own wave vectors, ordering F3-2 has imaginary modes down to 0.02i THz, which are left out of any sum that meets them. They may be artefacts of that interpolation. For Al in ordering F3-2 42% of the rms force isn't harmonic at 600 K, so that element's motion is rough from there. For Bi in ordering F3-1 43% of the rms force isn't harmonic at 600 K, so that element's motion is rough from there. No separate long-range electric term is added to the phonons, so the splitting of longitudinal from transverse optical modes is missing at Γ and rough near it.

## Local structure and the atoms' vibrations of polymorph F3

The phonons here are calculated in the learned interatomic potential that was used for the structure search.

Total scattering and X-ray absorption fine structure see distances between atoms, blurred by vibration. Neighbours tend to move together, so the blur is less than their separate motions would give. For two atoms joined by the unit vector d, the mean square relative displacement is σ² = d·U₁·d + d·U₂·d − 2⟨(d·u₁)(d·u₂)⟩, where U is an atom's own mean square displacement and the last term is summed over all the phonons with their phases.

Polymorph F3 is an ensemble of orderings. This covers ordering F3-2 (C2, 56 atoms) and ordering F3-1 (P-1, 56 atoms), which stand for 73% and 24% of its weight at 300 K, each for itself and for any uncalculated orderings that are assigned to it.

### Ordering F3-2

The phonons are the learned potential's, from a supercell of 224 atoms and a mesh of 8×8×6 wave vectors. Distances are those of its static structure, with no thermal expansion.

#### Near contacts

Each row is a set of contacts that symmetry makes equal, in the first shell of its two elements. Two elements are listed if their shortest distance is within 1.25 times the larger of their nearest-neighbour distances. A shell ends at the widest gap in their distances that begins within 1.35 times the shortest. σ² is in Å². The last column is the share of the two atoms' separate motion at 300 K that their moving together removes.

| Pair | Length (Å) | In the primitive cell | σ² at 20 K | σ² at 100 K | σ² at 200 K | σ² at 300 K | σ² at 450 K | σ² at 600 K | Correlation |
| --- | --- | --- | --- | --- | --- | --- | --- | --- | --- |
| Al–Cl | 2.291 | 2 | 0.0034 | 0.0036 | 0.0046 | 0.0059 | 0.0082 | 0.0106 | 84% |
| Al–Cl | 2.300 | 2 | 0.0036 | 0.0040 | 0.0052 | 0.0068 | 0.0096 | 0.0124 | 87% |
| Al–Cl | 2.301 | 2 | 0.0033 | 0.0035 | 0.0043 | 0.0055 | 0.0076 | 0.0098 | 87% |
| Al–Cl | 2.302 | 2 | 0.0033 | 0.0035 | 0.0043 | 0.0056 | 0.0077 | 0.0099 | 86% |
| Al–Cl | 2.304 | 2 | 0.0033 | 0.0035 | 0.0044 | 0.0056 | 0.0077 | 0.0099 | 85% |
| Al–Cl | 2.305 | 2 | 0.0033 | 0.0036 | 0.0045 | 0.0057 | 0.0079 | 0.0102 | 90% |
| Al–Cl | 2.306 | 2 | 0.0033 | 0.0035 | 0.0044 | 0.0057 | 0.0079 | 0.0102 | 85% |
| Al–Cl | 2.309 | 2 | 0.0034 | 0.0036 | 0.0045 | 0.0058 | 0.0081 | 0.0104 | 86% |
| Al–Cl | 2.312 | 2 | 0.0035 | 0.0037 | 0.0047 | 0.0060 | 0.0084 | 0.0108 | 86% |
| Al–Cl | 2.312 | 2 | 0.0036 | 0.0040 | 0.0052 | 0.0068 | 0.0096 | 0.0124 | 88% |
| Al–Cl | 2.313 | 2 | 0.0034 | 0.0036 | 0.0046 | 0.0059 | 0.0082 | 0.0106 | 87% |
| Al–Cl | 2.314 | 2 | 0.0034 | 0.0036 | 0.0046 | 0.0059 | 0.0082 | 0.0106 | 84% |
| Al–Cl | 2.315 | 2 | 0.0034 | 0.0036 | 0.0046 | 0.0059 | 0.0081 | 0.0105 | 84% |
| Al–Cl | 2.315 | 2 | 0.0034 | 0.0037 | 0.0046 | 0.0060 | 0.0083 | 0.0107 | 83% |
| Al–Cl | 2.316 | 2 | 0.0035 | 0.0037 | 0.0046 | 0.0060 | 0.0083 | 0.0107 | 84% |
| Al–Cl | 2.316 | 2 | 0.0035 | 0.0037 | 0.0046 | 0.0059 | 0.0082 | 0.0106 | 83% |
| Al–Cl | 2.319 | 2 | 0.0037 | 0.0041 | 0.0054 | 0.0071 | 0.0100 | 0.0129 | 83% |
| Al–Cl | 2.321 | 2 | 0.0035 | 0.0037 | 0.0047 | 0.0060 | 0.0084 | 0.0108 | 85% |
| Al–Cl | 2.326 | 2 | 0.0035 | 0.0038 | 0.0048 | 0.0062 | 0.0087 | 0.0112 | 81% |
| Al–Cl | 2.327 | 2 | 0.0035 | 0.0038 | 0.0048 | 0.0062 | 0.0087 | 0.0112 | 83% |
| Al–Cl | 2.328 | 2 | 0.0036 | 0.0039 | 0.0049 | 0.0064 | 0.0090 | 0.0116 | 83% |
| Al–Cl | 2.328 | 2 | 0.0036 | 0.0039 | 0.0049 | 0.0064 | 0.0090 | 0.0116 | 87% |
| Al–Cl | 2.329 | 2 | 0.0036 | 0.0038 | 0.0049 | 0.0063 | 0.0088 | 0.0114 | 82% |
| Al–Cl | 2.330 | 2 | 0.0036 | 0.0038 | 0.0049 | 0.0063 | 0.0088 | 0.0114 | 82% |
| Al–Cl | 2.331 | 2 | 0.0036 | 0.0038 | 0.0049 | 0.0064 | 0.0089 | 0.0116 | 84% |
| Al–Cl | 2.332 | 2 | 0.0037 | 0.0041 | 0.0053 | 0.0070 | 0.0098 | 0.0127 | 85% |
| Al–Cl | 2.332 | 2 | 0.0038 | 0.0042 | 0.0055 | 0.0073 | 0.0102 | 0.0133 | 82% |
| Al–Cl | 2.332 | 2 | 0.0039 | 0.0043 | 0.0058 | 0.0077 | 0.0109 | 0.0142 | 85% |
| Al–Cl | 2.333 | 2 | 0.0036 | 0.0039 | 0.0049 | 0.0065 | 0.0090 | 0.0117 | 82% |
| Al–Cl | 2.342 | 2 | 0.0039 | 0.0043 | 0.0058 | 0.0077 | 0.0109 | 0.0141 | 84% |
| Bi–Cl | 2.641 | 2 | 0.0025 | 0.0030 | 0.0043 | 0.0060 | 0.0086 | 0.0113 | 90% |
| Bi–Cl | 2.651 | 2 | 0.0026 | 0.0033 | 0.0049 | 0.0069 | 0.0100 | 0.0131 | 87% |
| Bi–Cl | 2.674 | 2 | 0.0030 | 0.0039 | 0.0061 | 0.0086 | 0.0125 | 0.0166 | 86% |
| Bi–Cl | 2.677 | 2 | 0.0027 | 0.0034 | 0.0051 | 0.0072 | 0.0104 | 0.0137 | 88% |
| Bi–Cl | 2.681 | 2 | 0.0027 | 0.0034 | 0.0052 | 0.0073 | 0.0107 | 0.0140 | 90% |
| Bi–Cl | 2.693 | 2 | 0.0029 | 0.0039 | 0.0062 | 0.0088 | 0.0129 | 0.0170 | 87% |
| Bi–Cl | 2.709 | 2 | 0.0034 | 0.0051 | 0.0085 | 0.0122 | 0.0179 | 0.0237 | 82% |
| Bi–Cl | 2.710 | 2 | 0.0028 | 0.0036 | 0.0055 | 0.0077 | 0.0112 | 0.0147 | 89% |
| Bi–Cl | 2.713 | 2 | 0.0031 | 0.0041 | 0.0064 | 0.0091 | 0.0133 | 0.0175 | 87% |
| Bi–Cl | 2.757 | 2 | 0.0029 | 0.0037 | 0.0057 | 0.0080 | 0.0116 | 0.0154 | 84% |
| Bi–Cl | 2.761 | 2 | 0.0030 | 0.0041 | 0.0065 | 0.0093 | 0.0136 | 0.0179 | 82% |
| Bi–Cl | 2.781 | 2 | 0.0036 | 0.0053 | 0.0088 | 0.0126 | 0.0186 | 0.0246 | 78% |

Where a shell is narrow, a measurement sees its thermal σ² and the static variance of its lengths added together. By kind, and split at any gap of over 0.2 Å, these are:

| Pair | Contacts in the primitive cell | Mean length (Å) | Static variance (Å²) | Thermal σ² at 20 K (Å²) | At 300 K | Range of lengths (Å) | Range of σ² at 300 K |
| --- | --- | --- | --- | --- | --- | --- | --- |
| Al–Cl | 60 | 2.318 | 0.0002 | 0.0035 | 0.0063 | 2.291 to 2.342 | 0.0055 to 0.0077 |
| Bi–Cl | 24 | 2.704 | 0.0018 | 0.0029 | 0.0086 | 2.641 to 2.781 | 0.0060 to 0.0126 |

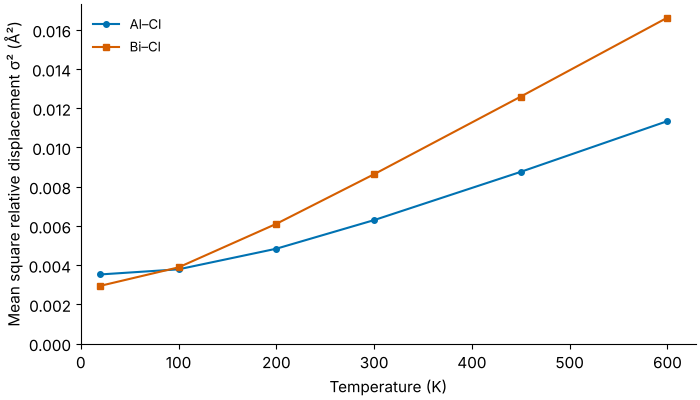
The mean σ² of each kind of near contact in ordering F3-2. A stiff bond has a small value that rises slowly.

#### Pair distribution

Every pair within 13.5 Å adds a Gaussian of variance σ² at its distance. With ρᵢⱼ(r) the pairs of two elements per Å and per atom, each counted from both of its atoms, ρ the atoms per Å³ and w an element's weight, G(r) = Σ wᵢ·wⱼ·ρᵢⱼ(r)/(⟨w⟩²·r) − 4πr·ρ. Here ρ = 1/24.455. For X-rays w is taken as the atomic number, and for neutrons it is the natural element's scattering length in pymatgen's table. At 300 K, in 1/Å²:

| r (Å) | X-rays | neutrons |
| --- | --- | --- |
| 1.20 | −0.62 | −0.62 |
| 1.30 | −0.67 | −0.67 |
| 1.40 | −0.72 | −0.72 |
| 1.50 | −0.77 | −0.77 |
| 1.60 | −0.82 | −0.82 |
| 1.70 | −0.87 | −0.87 |
| 1.80 | −0.92 | −0.92 |
| 1.90 | −0.98 | −0.98 |
| 2.00 | −1.03 | −1.03 |
| 2.10 | −1.02 | −1.02 |
| 2.20 | −0.31 | −0.36 |
| 2.30 | 1.09 | 0.94 |
| 2.40 | 0.11 | 0.00 |
| 2.50 | −0.60 | −0.94 |
| 2.60 | 1.27 | −0.39 |
| 2.70 | 2.63 | 0.06 |
| 2.80 | 0.87 | −0.60 |
| 2.90 | −0.87 | −1.23 |
| 3.00 | −1.18 | −0.96 |
| 3.10 | −0.55 | 0.46 |
| 3.20 | 0.25 | 2.09 |
| 3.30 | 0.90 | 3.31 |
| 3.40 | 0.73 | 2.80 |
| 3.50 | −0.04 | 1.29 |
| 3.60 | −0.31 | 0.48 |
| 3.70 | 0.02 | 0.35 |
| 3.80 | 0.04 | 0.27 |
| 3.90 | 0.11 | 0.10 |
| 4.00 | 0.46 | −0.06 |
| 4.10 | 0.15 | −0.26 |
| 4.20 | −0.43 | −0.50 |
| 4.30 | −0.75 | −0.76 |
| 4.40 | −0.91 | −0.95 |
| 4.50 | −0.80 | −0.70 |
| 4.60 | −0.54 | −0.20 |
| 4.70 | −0.78 | −0.55 |
| 4.80 | −1.31 | −1.32 |
| 4.90 | −1.61 | −1.65 |
| 5.00 | −1.66 | −1.67 |
| 5.10 | −1.43 | −1.47 |
| 5.20 | −0.91 | −0.99 |
| 5.30 | −0.28 | −0.45 |
| 5.40 | 0.30 | −0.22 |
| 5.50 | 1.02 | −0.04 |
| 5.60 | 1.72 | 0.43 |
| 5.70 | 2.09 | 1.04 |
| 5.80 | 2.27 | 1.65 |
| 5.90 | 2.32 | 2.08 |
| 6.00 | 2.04 | 2.06 |
| 6.10 | 1.41 | 1.59 |
| 6.20 | 0.65 | 0.98 |
| 6.30 | −0.03 | 0.50 |
| 6.40 | −0.58 | 0.16 |
| 6.50 | −1.01 | −0.11 |
| 6.60 | −1.29 | −0.35 |
| 6.70 | −1.39 | −0.56 |
| 6.80 | −1.33 | −0.73 |
| 6.90 | −1.11 | −0.81 |
| 7.00 | −0.75 | −0.77 |
| 7.10 | −0.30 | −0.57 |
| 7.20 | 0.16 | −0.23 |
| 7.30 | 0.54 | 0.15 |
| 7.40 | 0.75 | 0.35 |
| 7.50 | 0.76 | 0.22 |
| 7.60 | 0.68 | −0.08 |
| 7.70 | 0.62 | −0.25 |
| 7.80 | 0.59 | −0.19 |
| 7.90 | 0.57 | −0.01 |
| 8.00 | 0.55 | 0.19 |

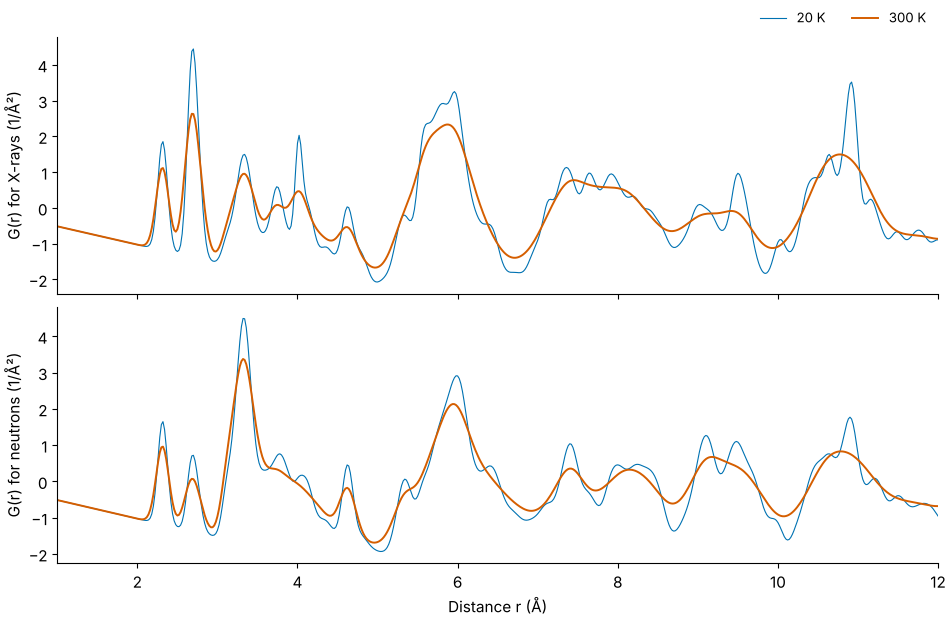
The reduced pair distribution function of ordering F3-2 at 20 and 300 K, weighted for X-rays and for neutrons. The peaks' widths come from harmonic vibration alone, with no instrument's blur.

#### Kinetic energies and isotopes

An atom's kinetic energy K is half of its share of every mode's energy, and its mean force constant is its mass times its mean square angular frequency. K exceeds the classical 3kT/2 by an amount that, when hot, goes as the force constant over the mass, so among one element's sites the stiffest draws the heavy isotopes most. Modes too soft to count elsewhere are given their classical energy here. For a nominal isotope one unit heavier than the element's mean mass m, whether or not it has one, ln β = (K/kT − 3/2)/(m + 1), to first order in the mass. For the first site below at 300 K that is (46.579/25.852 − 1.5)/(26.98 + 1) = 10.78×10⁻³. Between two phases at equilibrium the difference of their 1000 ln β is the vibrational part of the fractionation, per thousand. In the heaviest elements the nucleus's size matters more.

| Element | Atoms | Nearest neighbour (Å) | K at 20 K (meV) | K at 300 K | K at 600 K | Force constant (N/m) | 1000 ln β at 300 K | At 600 K |
| --- | --- | --- | --- | --- | --- | --- | --- | --- |
| Al | 2 | 2.304 | 28.836 | 46.579 | 81.617 | 176 | 10.78 | 2.81 |
| Al | 2 | 2.301 | 28.701 | 46.491 | 81.567 | 174 | 10.66 | 2.77 |
| Al | 1 | 2.302 | 28.708 | 46.513 | 81.581 | 175 | 10.69 | 2.78 |
| Al | 2 | 2.291 | 28.486 | 46.380 | 81.507 | 171 | 10.51 | 2.73 |
| Al | 2 | 2.300 | 28.068 | 46.147 | 81.378 | 166 | 10.19 | 2.64 |
| Al | 1 | 2.314 | 28.437 | 46.370 | 81.504 | 171 | 10.49 | 2.73 |
| Cl | 2 | 2.314 | 19.163 | 42.437 | 79.429 | 106 | 3.88 | 0.99 |
| Cl | 2 | 2.312 | 19.072 | 42.438 | 79.429 | 106 | 3.88 | 0.99 |
| Cl | 2 | 2.332 | 17.836 | 41.934 | 79.164 | 91 | 3.35 | 0.85 |
| Cl | 2 | 2.301 | 19.497 | 42.622 | 79.526 | 112 | 4.08 | 1.05 |
| Cl | 2 | 2.309 | 19.670 | 42.623 | 79.525 | 112 | 4.08 | 1.04 |
| Cl | 2 | 2.315 | 19.104 | 42.435 | 79.427 | 106 | 3.88 | 0.99 |
| Cl | 2 | 2.300 | 16.777 | 41.668 | 79.029 | 83 | 3.07 | 0.78 |
| Cl | 2 | 2.319 | 17.468 | 41.858 | 79.126 | 89 | 3.27 | 0.83 |
| Cl | 2 | 2.305 | 19.596 | 42.649 | 79.540 | 112 | 4.11 | 1.05 |
| Cl | 2 | 2.312 | 17.182 | 41.787 | 79.090 | 87 | 3.19 | 0.81 |
| Cl | 2 | 2.306 | 19.437 | 42.570 | 79.499 | 110 | 4.02 | 1.03 |
| Cl | 2 | 2.332 | 17.507 | 41.868 | 79.131 | 89 | 3.28 | 0.84 |
| Cl | 2 | 2.316 | 19.021 | 42.439 | 79.430 | 106 | 3.89 | 0.99 |
| Cl | 2 | 2.302 | 19.207 | 42.507 | 79.466 | 108 | 3.96 | 1.01 |
| Cl | 2 | 2.326 | 18.622 | 42.291 | 79.353 | 102 | 3.73 | 0.95 |
| Cl | 2 | 2.709 | 13.199 | 40.654 | 78.506 | 54 | 1.99 | 0.50 |
| Cl | 2 | 2.332 | 16.771 | 41.639 | 79.012 | 82 | 3.04 | 0.77 |
| Cl | 2 | 2.342 | 16.691 | 41.667 | 79.028 | 83 | 3.07 | 0.78 |
| Cl | 2 | 2.304 | 19.416 | 42.549 | 79.488 | 109 | 4.00 | 1.02 |
| Cl | 2 | 2.291 | 17.031 | 41.750 | 79.072 | 86 | 3.15 | 0.80 |
| Cl | 2 | 2.674 | 14.511 | 40.994 | 78.680 | 63 | 2.35 | 0.60 |
| Bi | 2 | 2.641 | 7.998 | 39.634 | 77.990 | 145 | 0.16 | 0.04 |
| Bi | 2 | 2.674 | 7.935 | 39.618 | 77.982 | 142 | 0.15 | 0.04 |

### Ordering F3-1

The phonons are the learned potential's, from a supercell of 1680 atoms and a mesh of 8×6×6 wave vectors. Distances are those of its static structure, with no thermal expansion.

#### Near contacts

Each row is a set of contacts that symmetry makes equal, in the first shell of its two elements. Two elements are listed if their shortest distance is within 1.25 times the larger of their nearest-neighbour distances. A shell ends at the widest gap in their distances that begins within 1.35 times the shortest. σ² is in Å². The last column is the share of the two atoms' separate motion at 300 K that their moving together removes.

| Pair | Length (Å) | In the primitive cell | σ² at 20 K | σ² at 100 K | σ² at 200 K | σ² at 300 K | σ² at 450 K | σ² at 600 K | Correlation |
| --- | --- | --- | --- | --- | --- | --- | --- | --- | --- |
| Al–Cl | 2.283 | 2 | 0.0034 | 0.0036 | 0.0046 | 0.0059 | 0.0082 | 0.0106 | 85% |
| Al–Cl | 2.285 | 2 | 0.0031 | 0.0033 | 0.0040 | 0.0051 | 0.0070 | 0.0090 | 84% |
| Al–Cl | 2.294 | 2 | 0.0032 | 0.0034 | 0.0042 | 0.0053 | 0.0073 | 0.0094 | 84% |
| Al–Cl | 2.294 | 2 | 0.0032 | 0.0034 | 0.0042 | 0.0053 | 0.0073 | 0.0094 | 83% |
| Al–Cl | 2.296 | 2 | 0.0034 | 0.0037 | 0.0046 | 0.0059 | 0.0082 | 0.0106 | 83% |
| Al–Cl | 2.297 | 2 | 0.0033 | 0.0034 | 0.0042 | 0.0054 | 0.0074 | 0.0096 | 84% |
| Al–Cl | 2.300 | 2 | 0.0033 | 0.0035 | 0.0043 | 0.0055 | 0.0075 | 0.0097 | 84% |
| Al–Cl | 2.302 | 2 | 0.0033 | 0.0035 | 0.0043 | 0.0055 | 0.0076 | 0.0097 | 84% |
| Al–Cl | 2.307 | 2 | 0.0034 | 0.0035 | 0.0044 | 0.0057 | 0.0078 | 0.0101 | 83% |
| Al–Cl | 2.309 | 2 | 0.0034 | 0.0036 | 0.0045 | 0.0058 | 0.0080 | 0.0103 | 83% |
| Al–Cl | 2.312 | 2 | 0.0034 | 0.0036 | 0.0045 | 0.0058 | 0.0080 | 0.0103 | 82% |
| Al–Cl | 2.314 | 2 | 0.0034 | 0.0036 | 0.0045 | 0.0059 | 0.0081 | 0.0105 | 82% |
| Al–Cl | 2.314 | 2 | 0.0034 | 0.0037 | 0.0046 | 0.0059 | 0.0082 | 0.0106 | 82% |
| Al–Cl | 2.315 | 2 | 0.0034 | 0.0036 | 0.0045 | 0.0059 | 0.0081 | 0.0105 | 83% |
| Al–Cl | 2.315 | 2 | 0.0034 | 0.0036 | 0.0046 | 0.0059 | 0.0082 | 0.0106 | 83% |
| Al–Cl | 2.316 | 2 | 0.0034 | 0.0036 | 0.0046 | 0.0059 | 0.0082 | 0.0106 | 84% |
| Al–Cl | 2.317 | 2 | 0.0034 | 0.0036 | 0.0045 | 0.0059 | 0.0081 | 0.0105 | 83% |
| Al–Cl | 2.322 | 2 | 0.0038 | 0.0043 | 0.0059 | 0.0078 | 0.0110 | 0.0144 | 79% |
| Al–Cl | 2.322 | 2 | 0.0035 | 0.0037 | 0.0047 | 0.0061 | 0.0084 | 0.0109 | 81% |
| Al–Cl | 2.324 | 2 | 0.0035 | 0.0037 | 0.0047 | 0.0062 | 0.0085 | 0.0111 | 81% |
| Al–Cl | 2.326 | 2 | 0.0035 | 0.0037 | 0.0047 | 0.0062 | 0.0086 | 0.0111 | 80% |
| Al–Cl | 2.327 | 2 | 0.0036 | 0.0038 | 0.0048 | 0.0062 | 0.0086 | 0.0112 | 81% |
| Al–Cl | 2.329 | 2 | 0.0039 | 0.0044 | 0.0060 | 0.0080 | 0.0113 | 0.0147 | 79% |
| Al–Cl | 2.329 | 2 | 0.0036 | 0.0038 | 0.0048 | 0.0063 | 0.0087 | 0.0113 | 80% |
| Al–Cl | 2.329 | 2 | 0.0036 | 0.0038 | 0.0048 | 0.0063 | 0.0087 | 0.0113 | 81% |
| Al–Cl | 2.331 | 2 | 0.0035 | 0.0038 | 0.0048 | 0.0062 | 0.0087 | 0.0112 | 81% |
| Al–Cl | 2.338 | 2 | 0.0036 | 0.0039 | 0.0050 | 0.0065 | 0.0090 | 0.0117 | 80% |
| Al–Cl | 2.341 | 2 | 0.0037 | 0.0039 | 0.0051 | 0.0066 | 0.0093 | 0.0120 | 80% |
| Al–Cl | 2.342 | 2 | 0.0038 | 0.0042 | 0.0056 | 0.0075 | 0.0105 | 0.0137 | 79% |
| Al–Cl | 2.351 | 2 | 0.0039 | 0.0043 | 0.0057 | 0.0076 | 0.0107 | 0.0140 | 80% |
| Bi–Cl | 2.609 | 2 | 0.0028 | 0.0036 | 0.0057 | 0.0080 | 0.0116 | 0.0153 | 83% |
| Bi–Cl | 2.624 | 2 | 0.0025 | 0.0029 | 0.0042 | 0.0058 | 0.0083 | 0.0109 | 88% |
| Bi–Cl | 2.634 | 2 | 0.0026 | 0.0032 | 0.0048 | 0.0067 | 0.0097 | 0.0128 | 87% |
| Bi–Cl | 2.637 | 2 | 0.0028 | 0.0036 | 0.0056 | 0.0078 | 0.0114 | 0.0150 | 87% |
| Bi–Cl | 2.678 | 2 | 0.0027 | 0.0036 | 0.0055 | 0.0078 | 0.0113 | 0.0149 | 83% |
| Bi–Cl | 2.687 | 2 | 0.0032 | 0.0044 | 0.0071 | 0.0101 | 0.0148 | 0.0195 | 84% |
| Bi–Cl | 2.717 | 2 | 0.0031 | 0.0044 | 0.0071 | 0.0101 | 0.0147 | 0.0195 | 82% |
| Bi–Cl | 2.748 | 2 | 0.0036 | 0.0055 | 0.0092 | 0.0133 | 0.0195 | 0.0259 | 79% |
| Bi–Cl | 2.757 | 2 | 0.0030 | 0.0040 | 0.0063 | 0.0090 | 0.0131 | 0.0173 | 83% |
| Bi–Cl | 2.779 | 2 | 0.0030 | 0.0039 | 0.0060 | 0.0085 | 0.0124 | 0.0164 | 80% |
| Bi–Cl | 2.800 | 2 | 0.0036 | 0.0052 | 0.0086 | 0.0124 | 0.0182 | 0.0241 | 75% |
| Bi–Cl | 2.878 | 2 | 0.0045 | 0.0071 | 0.0123 | 0.0179 | 0.0265 | 0.0352 | 65% |

Where a shell is narrow, a measurement sees its thermal σ² and the static variance of its lengths added together. By kind, and split at any gap of over 0.2 Å, these are:

| Pair | Contacts in the primitive cell | Mean length (Å) | Static variance (Å²) | Thermal σ² at 20 K (Å²) | At 300 K | Range of lengths (Å) | Range of σ² at 300 K |
| --- | --- | --- | --- | --- | --- | --- | --- |
| Al–Cl | 60 | 2.316 | 0.0003 | 0.0035 | 0.0061 | 2.283 to 2.351 | 0.0051 to 0.0080 |
| Bi–Cl | 24 | 2.712 | 0.0062 | 0.0031 | 0.0098 | 2.609 to 2.878 | 0.0058 to 0.0179 |

#### Pair distribution

Every pair within 13.5 Å adds a Gaussian of variance σ² at its distance. With ρᵢⱼ(r) the pairs of two elements per Å and per atom, each counted from both of its atoms, ρ the atoms per Å³ and w an element's weight, G(r) = Σ wᵢ·wⱼ·ρᵢⱼ(r)/(⟨w⟩²·r) − 4πr·ρ. Here ρ = 1/24.593. For X-rays w is taken as the atomic number, and for neutrons it is the natural element's scattering length in pymatgen's table. At 300 K, in 1/Å²:

| r (Å) | X-rays | neutrons |
| --- | --- | --- |
| 1.20 | −0.61 | −0.61 |
| 1.30 | −0.66 | −0.66 |
| 1.40 | −0.72 | −0.72 |
| 1.50 | −0.77 | −0.77 |
| 1.60 | −0.82 | −0.82 |
| 1.70 | −0.87 | −0.87 |
| 1.80 | −0.92 | −0.92 |
| 1.90 | −0.97 | −0.97 |
| 2.00 | −1.02 | −1.02 |
| 2.10 | −1.01 | −1.02 |
| 2.20 | −0.27 | −0.33 |
| 2.30 | 1.13 | 0.97 |
| 2.40 | 0.11 | −0.02 |
| 2.50 | −0.34 | −0.85 |
| 2.60 | 1.33 | −0.37 |
| 2.70 | 1.87 | −0.20 |
| 2.80 | 0.71 | −0.66 |
| 2.90 | −0.56 | −1.12 |
| 3.00 | −1.00 | −0.92 |
| 3.10 | −0.51 | 0.44 |
| 3.20 | 0.24 | 2.05 |
| 3.30 | 0.91 | 3.32 |
| 3.40 | 0.72 | 2.77 |
| 3.50 | −0.06 | 1.31 |
| 3.60 | −0.36 | 0.61 |
| 3.70 | −0.09 | 0.51 |
| 3.80 | 0.24 | 0.38 |
| 3.90 | 0.62 | 0.10 |
| 4.00 | 0.67 | −0.20 |
| 4.10 | 0.02 | −0.44 |
| 4.20 | −0.55 | −0.63 |
| 4.30 | −0.79 | −0.85 |
| 4.40 | −0.93 | −1.05 |
| 4.50 | −0.80 | −0.80 |
| 4.60 | −0.52 | −0.27 |
| 4.70 | −0.69 | −0.56 |
| 4.80 | −1.05 | −1.16 |
| 4.90 | −1.18 | −1.30 |
| 5.00 | −1.13 | −1.21 |
| 5.10 | −0.92 | −0.99 |
| 5.20 | −0.53 | −0.65 |
| 5.30 | −0.23 | −0.43 |
| 5.40 | −0.11 | −0.51 |
| 5.50 | 0.14 | −0.53 |
| 5.60 | 0.52 | −0.16 |
| 5.70 | 0.87 | 0.58 |
| 5.80 | 1.27 | 1.48 |
| 5.90 | 1.71 | 2.15 |
| 6.00 | 1.81 | 2.13 |
| 6.10 | 1.42 | 1.49 |
| 6.20 | 0.84 | 0.70 |
| 6.30 | 0.29 | 0.11 |
| 6.40 | −0.16 | −0.23 |
| 6.50 | −0.44 | −0.30 |
| 6.60 | −0.55 | −0.22 |
| 6.70 | −0.57 | −0.10 |
| 6.80 | −0.54 | 0.02 |
| 6.90 | −0.43 | 0.12 |
| 7.00 | −0.23 | 0.16 |
| 7.10 | 0.00 | 0.12 |
| 7.20 | 0.21 | 0.05 |
| 7.30 | 0.38 | 0.00 |
| 7.40 | 0.43 | −0.09 |
| 7.50 | 0.38 | −0.25 |
| 7.60 | 0.33 | −0.38 |
| 7.70 | 0.29 | −0.39 |
| 7.80 | 0.13 | −0.40 |
| 7.90 | −0.13 | −0.50 |
| 8.00 | −0.36 | −0.64 |

#### Kinetic energies and isotopes

An atom's kinetic energy K is half of its share of every mode's energy, and its mean force constant is its mass times its mean square angular frequency. K exceeds the classical 3kT/2 by an amount that, when hot, goes as the force constant over the mass, so among one element's sites the stiffest draws the heavy isotopes most. Modes too soft to count elsewhere are given their classical energy here. For a nominal isotope one unit heavier than the element's mean mass m, whether or not it has one, ln β = (K/kT − 3/2)/(m + 1), to first order in the mass. For the first site below at 300 K that is (46.743/25.852 − 1.5)/(26.98 + 1) = 11.01×10⁻³. Between two phases at equilibrium the difference of their 1000 ln β is the vibrational part of the fractionation, per thousand. In the heaviest elements the nucleus's size matters more.

| Element | Atoms | Nearest neighbour (Å) | K at 20 K (meV) | K at 300 K | K at 600 K | Force constant (N/m) | 1000 ln β at 300 K | At 600 K |
| --- | --- | --- | --- | --- | --- | --- | --- | --- |
| Al | 2 | 2.302 | 29.151 | 46.743 | 81.705 | 180 | 11.01 | 2.87 |
| Al | 2 | 2.283 | 28.364 | 46.305 | 81.465 | 169 | 10.41 | 2.70 |
| Al | 2 | 2.294 | 28.842 | 46.590 | 81.623 | 176 | 10.80 | 2.81 |
| Al | 2 | 2.296 | 28.657 | 46.457 | 81.548 | 173 | 10.62 | 2.76 |
| Al | 2 | 2.285 | 28.892 | 46.623 | 81.642 | 177 | 10.84 | 2.82 |
| Cl | 2 | 2.294 | 19.613 | 42.614 | 79.521 | 111 | 4.07 | 1.04 |
| Cl | 2 | 2.322 | 16.646 | 41.600 | 78.993 | 81 | 3.00 | 0.76 |
| Cl | 2 | 2.351 | 17.616 | 41.868 | 79.130 | 89 | 3.28 | 0.84 |
| Cl | 2 | 2.309 | 19.436 | 42.566 | 79.496 | 110 | 4.02 | 1.03 |
| Cl | 2 | 2.297 | 19.909 | 42.752 | 79.594 | 116 | 4.22 | 1.08 |
| Cl | 2 | 2.314 | 19.596 | 42.603 | 79.515 | 111 | 4.06 | 1.04 |
| Cl | 2 | 2.294 | 19.333 | 42.527 | 79.477 | 109 | 3.98 | 1.02 |
| Cl | 2 | 2.342 | 17.727 | 41.888 | 79.140 | 90 | 3.30 | 0.84 |
| Cl | 2 | 2.312 | 19.249 | 42.517 | 79.471 | 109 | 3.97 | 1.02 |
| Cl | 2 | 2.315 | 19.277 | 42.498 | 79.461 | 108 | 3.95 | 1.01 |
| Cl | 2 | 2.300 | 19.556 | 42.647 | 79.540 | 112 | 4.11 | 1.05 |
| Cl | 2 | 2.326 | 18.845 | 42.340 | 79.378 | 103 | 3.78 | 0.97 |
| Cl | 2 | 2.283 | 17.244 | 41.837 | 79.117 | 88 | 3.25 | 0.83 |
| Cl | 2 | 2.296 | 16.799 | 41.667 | 79.029 | 83 | 3.07 | 0.78 |
| Cl | 2 | 2.329 | 17.587 | 41.868 | 79.130 | 89 | 3.28 | 0.84 |
| Cl | 2 | 2.609 | 13.607 | 40.806 | 78.585 | 58 | 2.15 | 0.55 |
| Cl | 2 | 2.687 | 13.837 | 40.811 | 78.586 | 58 | 2.16 | 0.55 |
| Cl | 2 | 2.637 | 13.952 | 40.885 | 78.625 | 60 | 2.24 | 0.57 |
| Cl | 2 | 2.302 | 19.410 | 42.540 | 79.482 | 109 | 3.99 | 1.02 |
| Cl | 2 | 2.322 | 18.793 | 42.343 | 79.380 | 103 | 3.78 | 0.97 |
| Cl | 2 | 2.285 | 19.587 | 42.614 | 79.522 | 111 | 4.07 | 1.04 |
| Bi | 2 | 2.609 | 7.933 | 39.620 | 77.982 | 142 | 0.16 | 0.04 |
| Bi | 2 | 2.624 | 7.891 | 39.620 | 77.983 | 142 | 0.16 | 0.04 |

### Limits

As a test, six supercells were drawn from the harmonic phonons' own distribution of displacements, with zero-point motion. This is the rms force that the harmonic constants miss in them, as a share of the whole, at the first of 100, 300 and 600 K where it passes 40%. A large share need not shift an element's mean frequency much.

| T (K) | All atoms of ordering F3-2 | Al | Cl | Bi |
| --- | --- | --- | --- | --- |
| 600 | 39% | 42% | 37% | 40% |

| T (K) | All atoms of ordering F3-1 | Al | Cl | Bi |
| --- | --- | --- | --- | --- |
| 600 | 40% | 42% | 38% | 43% |

The motion is harmonic, so the peaks are symmetric. These values have no error bar of their own. With the force constants interpolated between the supercell's own wave vectors, ordering F3-2 has imaginary modes down to 0.02i THz, which are left out of any sum that meets them. They may be artefacts of that interpolation. For Al in ordering F3-2 42% of the rms force isn't harmonic at 600 K, so that element's motion is rough from there. For Bi in ordering F3-1 43% of the rms force isn't harmonic at 600 K, so that element's motion is rough from there. No separate long-range electric term is added to the phonons, so the splitting of longitudinal from transverse optical modes is missing at Γ and rough near it.

Further known sources of error: the form of the fit or interpolation.

## Carrier masses of Al5Bi2Cl21 (F3)

The bands are VASP's, in r²SCAN, with a Hubbard U where the polymorph has one.

The values are those of one ordering, F3-2, which stands for 73% of the polymorph at 300 K. The other orderings are left out, and so is the scattering by disorder.

### The bands

The cell, in Å, is the one relaxed in r²SCAN+rVV10, with 56 atoms. Tensors below are in its Cartesian frame, directions in square brackets are the nearest short multiples of its vectors, within 8°, and k-points are fractions of its reciprocal vectors.

```
    0.0000   -10.6731     0.0000
   -9.5606     5.3366     0.0040
   -1.6735     5.3366   -13.5350
```

The density was found in r²SCAN without spin–orbit coupling, in VASP, with plane waves to 500 eV on a 3×3×3 mesh. rVV10, which serves the forces, is left out. The density didn't settle in a first try, of 6 steps, which the time below includes. The last run stopped on the change in energy, with the density's residual still at 0.027.

VASP printed these iterations, with the energy, its change and the residuals:

```
       N       E                     dE             d eps       ncg     rms          rms(c)
DAV:   1     0.338208468986E+04    0.33821E+04   -0.17229E+05  5835   0.151E+03
DAV:   2     0.185284412914E+03   -0.31968E+04   -0.29346E+04  5520   0.369E+02
DAV:   3    -0.683300884204E+03   -0.86859E+03   -0.84284E+03  8340   0.219E+02
DAV:   4    -0.742888166493E+03   -0.59587E+02   -0.59187E+02  8370   0.694E+01
DAV:   5    -0.743939769551E+03   -0.10516E+01   -0.10488E+01  7245   0.779E+00
DAV:   6    -0.744026260687E+03   -0.86491E-01   -0.86421E-01  8505   0.289E+00    0.229E+01
DAV:   7    -0.647050683292E+03    0.96976E+02   -0.11455E+01  7275   0.142E+01    0.232E+01
DAV:   8    -0.647118608097E+03   -0.67925E-01   -0.21467E-01  7020   0.115E+00    0.233E+01
DAV:   9    -0.648563966405E+03   -0.14454E+01   -0.31665E-01  7920   0.173E+00    0.246E+01
DAV:  10    -0.642904008585E+03    0.56600E+01   -0.38443E+01  7680   0.193E+01    0.129E+01
DAV:  11    -0.642800303689E+03    0.10370E+00   -0.50749E+00  7950   0.798E+00    0.113E+01
DAV:  12    -0.643448678378E+03   -0.64837E+00   -0.15037E+00  6375   0.327E+00    0.823E+00
DAV:  13    -0.643500487820E+03   -0.51809E-01   -0.73567E-01  8085   0.250E+00    0.882E+00
DAV:  14    -0.643492002166E+03    0.84857E-02   -0.50830E-02  6585   0.482E-01    0.882E+00
DAV:  15    -0.643407716785E+03    0.84285E-01   -0.17670E-02  7830   0.307E-01    0.866E+00
DAV:  16    -0.643147386356E+03    0.26033E+00   -0.30740E-01  7320   0.125E+00    0.801E+00
DAV:  17    -0.643122263974E+03    0.25122E-01   -0.67354E-02  6720   0.475E-01    0.777E+00
DAV:  18    -0.643121144771E+03    0.11192E-02   -0.40191E-03  7950   0.259E-01    0.764E+00
DAV:  19    -0.643109697467E+03    0.11447E-01   -0.10097E-03  6000   0.633E-02    0.748E+00
DAV:  20    -0.643065733212E+03    0.43964E-01   -0.13662E-02  7035   0.259E-01    0.685E+00
DAV:  21    -0.643052318551E+03    0.13415E-01   -0.31944E-03  6690   0.118E-01    0.658E+00
DAV:  22    -0.643035190861E+03    0.17128E-01   -0.28987E-03  6885   0.110E-01    0.620E+00
DAV:  23    -0.643016330904E+03    0.18860E-01   -0.46264E-03  6435   0.132E-01    0.562E+00
DAV:  24    -0.643012834970E+03    0.34959E-02   -0.64547E-04  6330   0.746E-02    0.548E+00
DAV:  25    -0.643013840627E+03   -0.10057E-02   -0.79855E-05  3405   0.373E-02    0.550E+00
DAV:  26    -0.643005934988E+03    0.79056E-02   -0.93336E-04  5850   0.577E-02    0.529E+00
DAV:  27    -0.642984173023E+03    0.21762E-01   -0.85441E-03  6705   0.174E-01    0.446E+00
DAV:  28    -0.642967346979E+03    0.16826E-01   -0.79460E-03  7215   0.174E-01    0.371E+00
DAV:  29    -0.642964711760E+03    0.26352E-02   -0.68530E-04  6405   0.545E-02    0.357E+00
DAV:  30    -0.642958731587E+03    0.59802E-02   -0.12438E-03  6585   0.660E-02    0.330E+00
DAV:  31    -0.642932277042E+03    0.26455E-01   -0.51659E-02  6390   0.435E-01    0.135E+00
DAV:  32    -0.642930160643E+03    0.21164E-02   -0.89184E-03  8085   0.209E-01    0.806E-01
DAV:  33    -0.642930141835E+03    0.18807E-04   -0.16682E-04  4290   0.374E-02    0.759E-01
DAV:  34    -0.642929578146E+03    0.56369E-03   -0.17217E-04  3780   0.421E-02    0.674E-01
DAV:  35    -0.642929193629E+03    0.38452E-03   -0.53319E-04  5760   0.619E-02    0.576E-01
DAV:  36    -0.642928675197E+03    0.51843E-03   -0.14681E-03  7365   0.854E-02    0.270E-01
DAV:  37    -0.642928687161E+03   -0.11964E-04   -0.57467E-05  3255   0.209E-02
   1 F= -.64292869E+03 E0= -.64292869E+03  d E =-.633489E-76
```

Transport needs the bands' slopes within a few kT of each edge, which a uniform mesh smooths over where a valley is narrow. So the levels were found on a 6×6×6 mesh. No band bends sharply enough near an edge to need a finer spacing there. The mesh has 68 distinct k-points. 36 valence and 12 conduction bands come within 1.2 eV of the edges, and BoltzTraP2 fitted each by a Fourier series that reaches 150 Å in real space. The density, the levels and the fit took 2928 s on 60 CPUs (Intel Xeon).

These are the levels in eV that VASP returned at those k-points, beginning with the nearest to either edge. V1 is the highest valence level and C1 the lowest conduction level.

| k | V3 | V2 | V1 | C1 | C2 | C3 |
| --- | --- | --- | --- | --- | --- | --- |
| (0, 0.167, 0.333) | 0.7241 | 0.7554 | 0.8462 | 4.9067 | 5.1258 | 5.2550 |
| (0.333, 0.333, 0.167) | 0.7341 | 0.8345 | 0.9222 | 4.9990 | 5.0663 | 5.2975 |
| (0.333, 0.333, 0.333) | 0.7341 | 0.8322 | 0.9221 | 4.9972 | 5.0686 | 5.2975 |
| (0.333, 0.333, 0) | 0.7285 | 0.8400 | 0.9220 | 5.0030 | 5.0613 | 5.2976 |
| (0.333, 0.333, −0.167) | 0.7245 | 0.8430 | 0.9217 | 5.0053 | 5.0585 | 5.2977 |
| (0, 0.167, 0.5) | 0.7182 | 0.7627 | 0.8556 | 4.9086 | 5.1218 | 5.2569 |
| (0, 0, 0.5) | 0.6987 | 0.7968 | 0.8303 | 4.9089 | 5.1252 | 5.2522 |
| (0, 0.167, 0.167) | 0.7244 | 0.7488 | 0.8294 | 4.9089 | 5.1278 | 5.2513 |
| (0, 0, 0.333) | 0.7034 | 0.7946 | 0.8175 | 4.9094 | 5.1271 | 5.2495 |
| (0, 0, 0.167) | 0.7138 | 0.7816 | 0.7951 | 4.9106 | 5.1310 | 5.2445 |
| (0, 0, 0) | 0.7214 | 0.7621 | 0.7914 | 4.9113 | 5.1329 | 5.2420 |
| (0, 0.167, −0.333) | 0.7170 | 0.7644 | 0.8491 | 4.9126 | 5.1199 | 5.2551 |
| (0, 0.167, 0) | 0.7066 | 0.7533 | 0.8199 | 4.9129 | 5.1259 | 5.2497 |
| (0, 0.333, 0.333) | 0.7005 | 0.7549 | 0.8805 | 4.9135 | 5.1042 | 5.2723 |
| (0, 0.333, 0.5) | 0.6995 | 0.7640 | 0.8819 | 4.9146 | 5.1018 | 5.2721 |
| (0, 0.167, −0.167) | 0.7171 | 0.7604 | 0.8303 | 4.9148 | 5.1220 | 5.2515 |
| (0.5, 0.167, 0.5) | 0.7790 | 0.8504 | 0.9125 | 5.0283 | 5.0614 | 5.2944 |
| (0, 0.333, 0.167) | 0.6994 | 0.7479 | 0.8766 | 4.9178 | 5.1026 | 5.2723 |
| (0.5, 0.167, 0.333) | 0.7808 | 0.8445 | 0.9116 | 5.0320 | 5.0607 | 5.2947 |
| (0.5, 0.167, −0.333) | 0.7744 | 0.8568 | 0.9105 | 5.0250 | 5.0625 | 5.2936 |
| (0, 0.333, −0.333) | 0.7002 | 0.7653 | 0.8795 | 4.9200 | 5.0978 | 5.2719 |
| (0.333, 0.167, 0.5) | 0.7755 | 0.8267 | 0.9095 | 4.9918 | 5.0779 | 5.2903 |
| (0.333, 0.167, −0.333) | 0.7740 | 0.8282 | 0.9092 | 4.9935 | 5.0768 | 5.2900 |
| (0.5, 0.167, 0.167) | 0.7781 | 0.8447 | 0.9091 | 5.0320 | 5.0614 | 5.2943 |
| (0, 0.5, 0.5) | 0.6924 | 0.7716 | 0.8959 | 4.9219 | 5.0850 | 5.2814 |
| (0.5, 0.167, −0.167) | 0.7727 | 0.8575 | 0.9079 | 5.0250 | 5.0631 | 5.2932 |
| (0.333, 0.167, 0.333) | 0.7713 | 0.8276 | 0.9076 | 4.9886 | 5.0816 | 5.2900 |
| (0.5, 0.167, 0) | 0.7749 | 0.8512 | 0.9074 | 5.0284 | 5.0627 | 5.2935 |
| (0.333, 0.167, −0.167) | 0.7686 | 0.8307 | 0.9070 | 4.9918 | 5.0794 | 5.2894 |
| (0, 0.333, 0) | 0.6991 | 0.7526 | 0.8737 | 4.9233 | 5.0984 | 5.2722 |
| (0.333, 0.167, 0.167) | 0.7661 | 0.8287 | 0.9057 | 4.9872 | 5.0841 | 5.2893 |
| (0.5, 0, 0.5) | 0.8151 | 0.8392 | 0.9057 | 5.0265 | 5.0638 | 5.2916 |
| (0, 0.333, −0.167) | 0.7008 | 0.7604 | 0.8752 | 4.9245 | 5.0960 | 5.2720 |
| (0.333, 0.167, 0) | 0.7650 | 0.8304 | 0.9053 | 4.9887 | 5.0830 | 5.2890 |
| (0, 0.5, 0.333) | 0.6831 | 0.7730 | 0.8942 | 4.9249 | 5.0831 | 5.2824 |
| (0.167, 0.333, 0.333) | 0.7101 | 0.7924 | 0.9035 | 4.9404 | 5.0877 | 5.2851 |
| (0.167, 0.333, 0.5) | 0.7103 | 0.7952 | 0.9027 | 4.9428 | 5.0853 | 5.2851 |
| (0.5, 0, 0.333) | 0.8136 | 0.8410 | 0.9027 | 5.0266 | 5.0644 | 5.2911 |
| (0.167, 0.333, 0.167) | 0.7007 | 0.7914 | 0.9024 | 4.9434 | 5.0862 | 5.2861 |
| (0.167, 0, 0.333) | 0.7345 | 0.8019 | 0.8472 | 4.9275 | 5.1217 | 5.2605 |
| (0.167, 0, 0.167) | 0.7392 | 0.7925 | 0.8379 | 4.9285 | 5.1251 | 5.2574 |
| (0.167, 0, 0.5) | 0.7302 | 0.8082 | 0.8443 | 4.9289 | 5.1202 | 5.2605 |
| (0.167, 0.333, −0.333) | 0.7055 | 0.7965 | 0.9008 | 4.9483 | 5.0809 | 5.2860 |
| (0.167, 0.333, 0) | 0.6936 | 0.7938 | 0.9004 | 4.9489 | 5.0818 | 5.2870 |
| (0.167, 0.167, 0.333) | 0.7436 | 0.7776 | 0.8784 | 4.9299 | 5.1113 | 5.2702 |
| (0.167, 0.333, −0.167) | 0.6988 | 0.7961 | 0.8995 | 4.9516 | 5.0790 | 5.2869 |
| (0.167, 0.167, 0.167) | 0.7452 | 0.7708 | 0.8729 | 4.9305 | 5.1136 | 5.2689 |
| (0.167, 0, 0) | 0.7336 | 0.7869 | 0.8271 | 4.9309 | 5.1270 | 5.2545 |
| (0, 0.5, 0.167) | 0.6636 | 0.7754 | 0.8907 | 4.9312 | 5.0790 | 5.2844 |
| (0.167, 0, −0.333) | 0.7300 | 0.8077 | 0.8293 | 4.9312 | 5.1221 | 5.2575 |
| (0.167, 0, −0.167) | 0.7262 | 0.7937 | 0.8227 | 4.9322 | 5.1255 | 5.2545 |
| (0.167, 0.167, 0.5) | 0.7453 | 0.7795 | 0.8790 | 4.9333 | 5.1077 | 5.2704 |
| (0.5, 0, 0.167) | 0.8116 | 0.8433 | 0.8965 | 5.0268 | 5.0655 | 5.2902 |
| (0, 0.5, 0) | 0.6519 | 0.7766 | 0.8890 | 4.9345 | 5.0768 | 5.2854 |
| (0.167, 0.167, 0) | 0.7492 | 0.7659 | 0.8676 | 4.9345 | 5.1122 | 5.2678 |
| (0.5, 0, 0) | 0.8113 | 0.8439 | 0.8933 | 5.0269 | 5.0660 | 5.2898 |
| (0.167, 0.167, −0.333) | 0.7500 | 0.7754 | 0.8737 | 4.9374 | 5.1062 | 5.2692 |
| (0.167, 0.167, −0.167) | 0.7529 | 0.7683 | 0.8676 | 4.9379 | 5.1085 | 5.2680 |
| (0.333, 0, 0.333) | 0.7873 | 0.8314 | 0.8816 | 4.9781 | 5.0981 | 5.2801 |
| (0.333, 0, 0.5) | 0.7866 | 0.8324 | 0.8815 | 4.9797 | 5.0976 | 5.2801 |
| (0.333, 0, 0.167) | 0.7903 | 0.8261 | 0.8797 | 4.9786 | 5.1000 | 5.2793 |
| (0.333, 0, −0.333) | 0.7884 | 0.8282 | 0.8797 | 4.9818 | 5.0991 | 5.2793 |
| (0.333, 0, −0.167) | 0.7899 | 0.8235 | 0.8779 | 4.9823 | 5.1010 | 5.2786 |
| (0.333, 0, 0) | 0.7912 | 0.8223 | 0.8777 | 4.9807 | 5.1014 | 5.2785 |
| (0.333, −0.167, −0.167) | 0.7626 | 0.8238 | 0.8757 | 4.9813 | 5.1062 | 5.2766 |
| (0.333, −0.167, 0) | 0.7635 | 0.8299 | 0.8746 | 4.9796 | 5.1054 | 5.2770 |
| (0.333, −0.167, 0.167) | 0.7627 | 0.8418 | 0.8719 | 4.9761 | 5.1038 | 5.2778 |
| (0.333, −0.167, 0.333) | 0.7617 | 0.8479 | 0.8701 | 4.9744 | 5.1030 | 5.2783 |

BoltzTraP2 returned 0.9231 eV for the valence band's top and 4.9067 eV for the conduction band's bottom. Their difference is a gap of 3.984 eV, against 3.965 eV in the run that relaxed the cell, which had rVV10 and other settings. A semilocal gap is too narrow, and a hybrid functional widens it by mixing in exact exchange. In separate runs in our DFT code, the dielectric-dependent hybrid of r²SCAN made this state's gap 1.897 eV wider than r²SCAN did, so for transport the two sides were moved that much further apart. That matters only for carriers that heat excites across it, and leaves the masses as they are.

A series can swing between its points, so 40 further k-points beside the edges were calculated and kept out of the fit:

| k | V1 calculated | V1 fitted | C1 calculated | C1 fitted |
| --- | --- | --- | --- | --- |
| (0.005, −0.017, 0.321) | 0.8158 | 0.8162 | 4.9098 | 4.9098 |
| (−0.026, 0.017, 0.378) | 0.8222 | 0.8221 | 4.9096 | 4.9097 |
| (−0.016, 0.048, 0.302) | 0.8175 | 0.8152 | 4.9089 | 4.9090 |
| (−0.068, 0.127, 0.439) | 0.8404 | 0.8387 | 4.9111 | 4.9114 |
| (0.005, −0.017, 0.488) | 0.8306 | 0.8305 | 4.9089 | 4.9089 |
| (−0.026, 0.017, −0.455) | 0.8299 | 0.8301 | 4.9094 | 4.9095 |
| (−0.016, 0.048, 0.469) | 0.8328 | 0.8318 | 4.9088 | 4.9088 |
| (−0.068, 0.127, −0.394) | 0.8413 | 0.8394 | 4.9130 | 4.9133 |
| (0.005, 0.15, 0.155) | 0.8244 | 0.8244 | 4.9090 | 4.9090 |
| (−0.026, 0.184, 0.212) | 0.8342 | 0.8343 | 4.9088 | 4.9089 |
| (−0.016, 0.215, 0.136) | 0.8391 | 0.8389 | 4.9111 | 4.9112 |
| (−0.068, 0.294, 0.273) | 0.8638 | 0.8642 | 4.9139 | 4.9143 |
| (0.005, 0.15, 0.321) | 0.8424 | 0.8419 | 4.9068 | 4.9067 |
| (−0.026, 0.184, 0.378) | 0.8501 | 0.8503 | 4.9073 | 4.9074 |
| (−0.016, 0.215, 0.302) | 0.8516 | 0.8524 | 4.9076 | 4.9077 |
| (−0.068, 0.294, 0.439) | 0.8709 | 0.8718 | 4.9127 | 4.9131 |
| (0.005, 0.15, 0.488) | 0.8530 | 0.8525 | 4.9083 | 4.9083 |
| (−0.026, 0.184, −0.455) | 0.8568 | 0.8568 | 4.9099 | 4.9099 |
| (−0.016, 0.215, 0.469) | 0.8616 | 0.8625 | 4.9085 | 4.9087 |
| (−0.068, 0.294, −0.394) | 0.8728 | 0.8737 | 4.9164 | 4.9168 |
| (0.338, 0.317, −0.012) | 0.9219 | 0.9220 | 5.0043 | 5.0043 |
| (0.307, 0.351, 0.045) | 0.9206 | 0.9205 | 4.9931 | 4.9937 |
| (0.317, 0.381, −0.031) | 0.9205 | 0.9204 | 4.9983 | 4.9984 |
| (0.265, 0.46, 0.106) | 0.9126 | 0.9125 | 4.9763 | 4.9763 |
| (0.338, 0.317, 0.155) | 0.9221 | 0.9222 | 5.0004 | 5.0005 |
| (0.307, 0.351, 0.212) | 0.9209 | 0.9208 | 4.9889 | 4.9890 |
| (0.317, 0.381, 0.136) | 0.9209 | 0.9207 | 4.9945 | 4.9945 |
| (0.265, 0.46, 0.273) | 0.9130 | 0.9129 | 4.9717 | 4.9713 |
| (0.338, 0.317, 0.321) | 0.9221 | 0.9222 | 4.9989 | 4.9989 |
| (0.307, 0.351, 0.378) | 0.9208 | 0.9208 | 4.9875 | 4.9875 |
| (0.317, 0.381, 0.302) | 0.9206 | 0.9206 | 4.9909 | 4.9910 |
| (0.265, 0.46, 0.439) | 0.9127 | 0.9129 | 4.9689 | 4.9685 |
| (0.338, 0.317, −0.179) | 0.9218 | 0.9218 | 5.0069 | 5.0066 |
| (0.307, 0.351, −0.122) | 0.9202 | 0.9201 | 4.9962 | 4.9970 |
| (0.317, 0.381, −0.198) | 0.9198 | 0.9200 | 4.9980 | 4.9986 |
| (0.265, 0.46, −0.061) | 0.9117 | 0.9119 | 4.9781 | 4.9785 |
| (−0.495, 0.15, 0.488) | 0.9112 | 0.9112 | 5.0272 | 5.0278 |
| (0.474, 0.184, −0.455) | 0.9159 | 0.9160 | 5.0332 | 5.0288 |
| (0.484, 0.215, 0.469) | 0.9159 | 0.9160 | 5.0341 | 5.0309 |
| (0.432, 0.294, −0.394) | 0.9204 | 0.9205 | 5.0357 | 5.0264 |

Over all the bands, weighted by how near each level is to its edge, the root mean square miss is 1.1 meV. The series overshoots the calculated edges by 1 meV at most.

### Valleys and band edges

A valley is a minimum of a band's distance from the gap. Minima with a barrier of under 15 meV between them count as one valley, which is placed at a point of symmetry if it holds one, and its depth is that of its lowest point. These lie within 0.3 eV of their edge. Copies are those that symmetry makes, less any that are joined in that way, and more copies or bands hold more carriers at the same energy.

| Carriers | k | Depth (eV) | Copies | Bands |
| --- | --- | --- | --- | --- |
| holes | (0.375, 0.292, −0.458) | 0.000 | 2 | 1 |
| holes | (0.5, 0.25, −0.25) | 0.062 | 2 | 1 |
| holes | (0.5, 0, 0.5) | 0.108 | 2 | 1 |
| holes | (0.5, −0.25, −0.25) | 0.182 | 2 | 1 |
| electrons | (0, 0, 0.5) | 0.000 | 1 | 1 |
| electrons | (0.5, 0.5, 0) | 0.148 | 1 | 1 |

The highest valence band is 0.13 eV wide among the calculated points, and the lowest conduction band 0.13 eV.

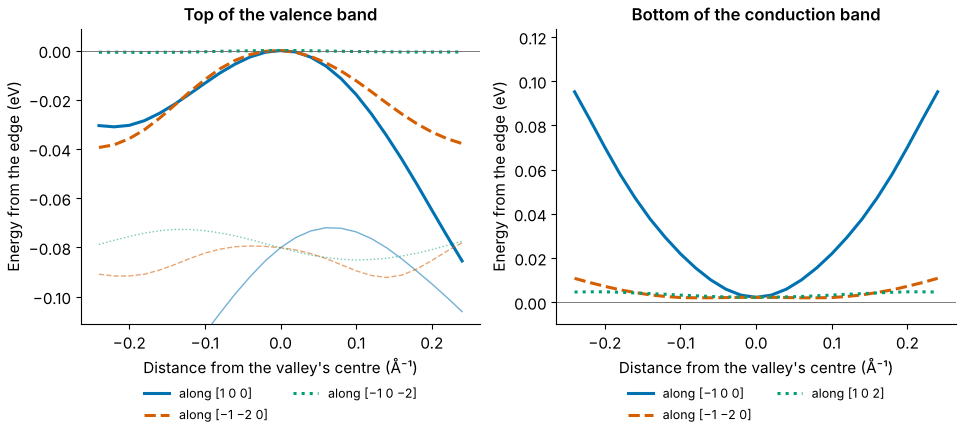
The interpolated bands of Al5Bi2Cl21 (F3) near each edge, in r²SCAN, along the three principal axes of that side's conductivity. Thick lines are the band at the edge, and thin ones any of the next three that come into view. The two panels have their own scales.

The band at the holes' edge, in eV from that edge, through k = (0.375, 0.292, −0.458):

| Distance (Å⁻¹) | Along [1 0 0] | Along [−1 −2 0] | Along [−1 0 −2] |
| --- | --- | --- | --- |
| −0.24 | −0.0305 | −0.0394 | −0.0007 |
| −0.22 | −0.0310 | −0.0383 | −0.0007 |
| −0.20 | −0.0304 | −0.0358 | −0.0007 |
| −0.18 | −0.0285 | −0.0322 | −0.0008 |
| −0.16 | −0.0255 | −0.0275 | −0.0007 |
| −0.14 | −0.0218 | −0.0222 | −0.0007 |
| −0.12 | −0.0176 | −0.0168 | −0.0006 |
| −0.10 | −0.0133 | −0.0118 | −0.0005 |
| −0.08 | −0.0091 | −0.0074 | −0.0003 |
| −0.06 | −0.0055 | −0.0040 | −0.0002 |
| −0.04 | −0.0026 | −0.0016 | −0.0001 |
| −0.02 | −0.0007 | −0.0003 | 0.0000 |
| 0.00 | 0.0000 | 0.0000 | 0.0000 |
| 0.02 | −0.0006 | −0.0007 | 0.0000 |
| 0.04 | −0.0027 | −0.0024 | −0.0001 |
| 0.06 | −0.0063 | −0.0050 | −0.0002 |
| 0.08 | −0.0114 | −0.0083 | −0.0003 |
| 0.10 | −0.0179 | −0.0123 | −0.0004 |
| 0.12 | −0.0257 | −0.0167 | −0.0005 |
| 0.14 | −0.0345 | −0.0213 | −0.0005 |
| 0.16 | −0.0440 | −0.0257 | −0.0006 |
| 0.18 | −0.0542 | −0.0297 | −0.0006 |
| 0.20 | −0.0648 | −0.0331 | −0.0006 |
| 0.22 | −0.0753 | −0.0358 | −0.0006 |
| 0.24 | −0.0855 | −0.0378 | −0.0006 |

Its rise is its mean move away from the gap at ±0.04 Å⁻¹, and a parabola has m/mₑ = 3.81 eV Å² × k² over that rise. These masses are the fitted series' at this one point, and the next section's average over all the warm carriers.

| Along | Rise (meV) | Mass (mₑ) |
| --- | --- | --- |
| [1 0 0] | 2.65 | 2.3 |
| [−1 −2 0] | 2.00 | 3.0 |
| [−1 0 −2] | 0.10 | flat |

The band at the electrons' edge, in eV from that edge, through k = (0, 0, 0.5):

| Distance (Å⁻¹) | Along [−1 0 0] | Along [−1 −2 0] | Along [1 0 2] |
| --- | --- | --- | --- |
| −0.24 | 0.0952 | 0.0108 | 0.0046 |
| −0.22 | 0.0828 | 0.0089 | 0.0047 |
| −0.20 | 0.0701 | 0.0072 | 0.0047 |
| −0.18 | 0.0580 | 0.0056 | 0.0045 |
| −0.16 | 0.0472 | 0.0044 | 0.0042 |
| −0.14 | 0.0376 | 0.0033 | 0.0039 |
| −0.12 | 0.0293 | 0.0026 | 0.0036 |
| −0.10 | 0.0219 | 0.0021 | 0.0032 |
| −0.08 | 0.0155 | 0.0020 | 0.0029 |
| −0.06 | 0.0101 | 0.0020 | 0.0026 |
| −0.04 | 0.0059 | 0.0021 | 0.0024 |
| −0.02 | 0.0032 | 0.0022 | 0.0023 |
| 0.00 | 0.0022 | 0.0022 | 0.0022 |
| 0.02 | 0.0032 | 0.0022 | 0.0023 |
| 0.04 | 0.0059 | 0.0021 | 0.0024 |
| 0.06 | 0.0101 | 0.0020 | 0.0026 |
| 0.08 | 0.0155 | 0.0020 | 0.0029 |
| 0.10 | 0.0219 | 0.0021 | 0.0032 |
| 0.12 | 0.0293 | 0.0026 | 0.0036 |
| 0.14 | 0.0376 | 0.0033 | 0.0039 |
| 0.16 | 0.0472 | 0.0044 | 0.0042 |
| 0.18 | 0.0580 | 0.0056 | 0.0045 |
| 0.20 | 0.0701 | 0.0072 | 0.0047 |
| 0.22 | 0.0828 | 0.0089 | 0.0047 |
| 0.24 | 0.0952 | 0.0108 | 0.0046 |

Its rises and masses are found in the same way.

| Along | Rise (meV) | Mass (mₑ) |
| --- | --- | --- |
| [−1 0 0] | 3.70 | 1.6 |
| [−1 −2 0] | −0.10 | flat |
| [1 0 2] | 0.20 | flat |

### Effective masses

The mass that counts for conduction averages over every valley and band that the carriers occupy. With one time τ between collisions, σ = ne²τ/m, so the calculated σ/τ and n give the tensor 1/m without any knowledge of τ.

For holes at 300 K, BoltzTraP2 returned these densities and conductivities, with σ/τ in 10¹⁶ S/(m s):

| Fermi level into the band (eV) | Holes per cm³ | xx | xy | xz | yy | yz | zz |
| --- | --- | --- | --- | --- | --- | --- | --- |
| −0.270 | 1.46×10¹⁶ | 0.0060 | 0.0000 | 0.0000 | 0.0082 | 0.0000 | 0.0003 |
| −0.250 | 3.16×10¹⁶ | 0.0130 | 0.0000 | 0.0000 | 0.0177 | 0.0000 | 0.0007 |
| −0.230 | 6.84×10¹⁶ | 0.0282 | 0.0000 | 0.0001 | 0.0384 | 0.0000 | 0.0014 |
| −0.210 | 1.48×10¹⁷ | 0.0612 | 0.0000 | 0.0002 | 0.0832 | 0.0000 | 0.0031 |
| −0.190 | 3.22×10¹⁷ | 0.1326 | 0.0000 | 0.0004 | 0.1804 | 0.0000 | 0.0067 |
| −0.170 | 6.97×10¹⁷ | 0.2874 | 0.0000 | 0.0008 | 0.3908 | 0.0000 | 0.0145 |
| −0.150 | 1.51×10¹⁸ | 0.6222 | 0.0000 | 0.0018 | 0.8462 | 0.0000 | 0.0314 |
| −0.130 | 3.27×10¹⁸ | 1.3454 | 0.0000 | 0.0039 | 1.8299 | 0.0000 | 0.0680 |
| −0.110 | 7.05×10¹⁸ | 2.9010 | 0.0001 | 0.0084 | 3.9460 | 0.0000 | 0.1469 |
| −0.090 | 1.52×10¹⁹ | 6.2173 | 0.0002 | 0.0178 | 8.4586 | 0.0001 | 0.3161 |
| −0.070 | 3.23×10¹⁹ | 13.1559 | 0.0004 | 0.0369 | 17.9065 | 0.0001 | 0.6751 |
| −0.050 | 6.77×10¹⁹ | 27.1251 | 0.0008 | 0.0734 | 36.9561 | 0.0002 | 1.4189 |

Between those rows, the 1.0×10¹⁷ holes per cm³ of a net doping of 10¹⁷ have this σ/τ, in the same unit:

```
    0.041259     0.000001     0.000120
    0.000001     0.056111     0.000000
    0.000120     0.000000     0.002081
```

Dividing by ne²/mₑ = 0.2818, also in that unit, gives 1/m in 1/mₑ:

```
    0.14642     0.00000     0.00042
    0.00000     0.19912     0.00000
    0.00042     0.00000     0.00738
```

Its principal masses are 5.0 along [−1 0 0], 6.8 along [−1 −2 0] and over 30 along [−1 0 −2]. The conductivity mass of grains side by side is their harmonic mean, 8.50 mₑ. The Fermi level lies 0.220 eV from the edge, inside the gap, where one parabolic band of free electrons would hold 5.02×10¹⁵ per cm³. The density-of-states mass is therefore (1.00×10¹⁷/5.02×10¹⁵)^(2/3) = 7.35 mₑ.

With four different tenths of the k-points left out of the fit, though never the two at the edges, the conductivity mass is 8.518, 8.555, 8.519 and 8.484. Its largest change, 0.054 mₑ, is taken as the error from the sampling.

For electrons at 300 K, BoltzTraP2 returned these densities and conductivities, with σ/τ in 10¹⁶ S/(m s):

| Fermi level into the band (eV) | Electrons per cm³ | xx | xy | xz | yy | yz | zz |
| --- | --- | --- | --- | --- | --- | --- | --- |
| −0.270 | 1.04×10¹⁶ | 0.0007 | 0.0000 | 0.0000 | 0.0134 | 0.0000 | 0.0002 |
| −0.250 | 2.25×10¹⁶ | 0.0015 | 0.0000 | 0.0000 | 0.0290 | 0.0000 | 0.0005 |
| −0.230 | 4.89×10¹⁶ | 0.0033 | 0.0000 | −0.0001 | 0.0628 | 0.0000 | 0.0011 |
| −0.210 | 1.06×10¹⁷ | 0.0073 | 0.0000 | −0.0002 | 0.1361 | 0.0000 | 0.0024 |
| −0.190 | 2.30×10¹⁷ | 0.0157 | 0.0000 | −0.0005 | 0.2949 | 0.0000 | 0.0053 |
| −0.170 | 4.97×10¹⁷ | 0.0341 | 0.0000 | −0.0011 | 0.6389 | 0.0000 | 0.0114 |
| −0.150 | 1.08×10¹⁸ | 0.0737 | 0.0000 | −0.0024 | 1.3835 | 0.0000 | 0.0248 |
| −0.130 | 2.33×10¹⁸ | 0.1593 | 0.0000 | −0.0051 | 2.9927 | 0.0000 | 0.0535 |
| −0.110 | 5.03×10¹⁸ | 0.3432 | 0.0000 | −0.0111 | 6.4582 | 0.0000 | 0.1151 |
| −0.090 | 1.08×10¹⁹ | 0.7339 | 0.0000 | −0.0238 | 13.8654 | 0.0001 | 0.2456 |
| −0.070 | 2.30×10¹⁹ | 1.5455 | 0.0001 | −0.0508 | 29.4489 | 0.0001 | 0.5146 |
| −0.050 | 4.81×10¹⁹ | 3.1546 | 0.0001 | −0.1062 | 61.1813 | 0.0003 | 1.0396 |
| −0.030 | 9.67×10¹⁹ | 6.0654 | 0.0001 | −0.2126 | 121.8150 | 0.0005 | 1.9584 |

Between those rows, the 1.0×10¹⁷ electrons per cm³ of a net doping of 10¹⁷ have this σ/τ, in the same unit:

```
    0.006850     0.000000    -0.000220
    0.000000     0.128452     0.000001
   -0.000220     0.000001     0.002302
```

Dividing by ne²/mₑ = 0.2818, also in that unit, gives 1/m in 1/mₑ:

```
    0.02431     0.00000    -0.00078
    0.00000     0.45584     0.00000
   -0.00078     0.00000     0.00817
```

Its principal masses are 2.2 along [−1 0 0], over 30 along [−1 −2 0] and over 30 along [−1 0 −2]. The conductivity mass of grains side by side is their harmonic mean, 6.14 mₑ. The Fermi level lies 0.211 eV from the edge, inside the gap, where one parabolic band of free electrons would hold 7.03×10¹⁵ per cm³. The density-of-states mass is therefore (1.00×10¹⁷/7.03×10¹⁵)^(2/3) = 5.87 mₑ.

With four different tenths of the k-points left out of the fit, though never the two at the edges, the conductivity mass is 6.140, 6.140, 6.152 and 6.153. Its largest change, 0.0092 mₑ, is taken as the error from the sampling. BoltzTraP2's four fits and sums, for both carriers, took 16 s on 4 CPUs (Intel Xeon).

Hotter carriers reach further from the edge, where a band is no longer a parabola and other valleys begin:

| Carriers | T (K) | Lightest | Middle | Heaviest | Conductivity mass | Density-of-states mass |
| --- | --- | --- | --- | --- | --- | --- |
| holes | 300 | 5.02 | 6.83 | over 30 | 8.50 | 7.35 |
| holes | 600 | 7.06 | 10.6 | over 30 | 12.3 | 5.88 |
| holes | 900 | 9.13 | 14.3 | over 30 | 16.1 | 5.13 |
| electrons | 300 | 2.19 | over 30 | over 30 | 6.14 | 5.87 |
| electrons | 600 | 3.13 | over 30 | over 30 | 8.85 | 4.36 |
| electrons | 900 | 4.48 | over 30 | over 30 | 12.6 | 3.67 |

### The undoped crystal

A band holds carriers as N = 2(m kT/2πħ²)^(3/2) levels at its edge would, with m the density-of-states mass above. Heat then excites nᵢ = √(N_c N_v) exp(−E_g/2kT) of each kind. The gap is 3.984 + 1.897 = 5.881 eV, with the correction from the dielectric-dependent hybrid of r²SCAN, and is kept at its value for atoms at rest.

| T (K) | N_c (per cm³) | N_v (per cm³) | E_g/2kT | nᵢ (per cm³) | Fermi level above the valence top (eV) |
| --- | --- | --- | --- | --- | --- |
| 300 | 3.57×10²⁰ | 5.00×10²⁰ | 113.74 | 1.70×10⁻²⁹ | 2.945 |
| 600 | 6.47×10²⁰ | 1.01×10²¹ | 56.87 | 1.63×10⁻⁴ | 2.952 |
| 900 | 9.18×10²⁰ | 1.52×10²¹ | 37.91 | 40500 | 2.960 |

### Limits

A mass's error bar is its largest change when a tenth of the k-points is left out of the fit. That covers the sampling alone, and not the functional or the model. Spin–orbit coupling is left out of F3-2, though heavy elements make up much of a band edge in the run that relaxed the cell, so that side's mass is uncertain. No Boltzmann mobility is given for holes. The holes' conductivity mass is over 3 electron masses, so they would go only about an atomic spacing between collisions, and band transport doesn't describe them. No Boltzmann mobility is given for electrons. The electrons' conductivity mass is over 3 electron masses, so they would go only about an atomic spacing between collisions, and band transport doesn't describe them. Whether the crystal can be doped is a question for its defects.

## Thermoelectric transport in Al5Bi2Cl21 (F3)

The bands are VASP's, in r²SCAN, with a Hubbard U where the polymorph has one.

The values are those of one ordering, F3-2, which stands for 73% of the polymorph at 300 K. The other orderings are left out, and so is the scattering by disorder. The bands, and any rates of scattering, are those of the calculation of the carriers.

### From the bands alone

The Seebeck coefficient S is the mean entropy that a carrier takes with it, over its charge. It depends on how the time between collisions changes with energy, and not on its size, so with few carriers, all of one kind, the bands nearly settle it. Rigid bands are filled to each doping. Two simple models show how much it hangs on the scattering: one time for all carriers, and a rate in proportion to the density of states, as sound waves give. σ/τ is the conductivity for each second of that one time. A mean S is tr(σS)/tr σ, in which each direction counts by its conductivity, so off-diagonal terms can put it outside the three entries shown. The second model's rate can turn the sign of S, which is that model's doing and no prediction. Where heat excites about as many carriers as the doping gives, electrons and holes cancel in S, which then hangs on the gap and on the ratio of their times.

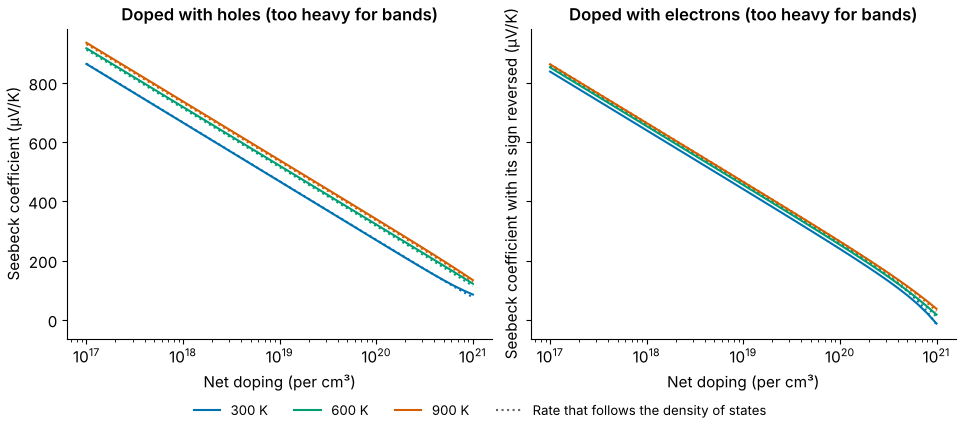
The Seebeck coefficient of Al5Bi2Cl21 (F3) from its bands alone, for grains side by side. Solid lines give every carrier the same time between collisions, and dotted ones a rate of scattering in proportion to the density of states. Where the carriers are too heavy for bands, the values are only formal.

With holes, which are too heavy for band transport, so that these are formal values, BoltzTraP2's sums give the following, with S in μV/K:

| T (K) | Net doping per cm³ | Fermi level into the band (eV) | S xx | S yy | S zz | Mean S | Mean S in the second model | σ/τ (S/(m s)) |
| --- | --- | --- | --- | --- | --- | --- | --- | --- |
| 300 | 10¹⁷ | −0.220 | +858 | +866 | +926 | +864 | +865 | 3.32×10¹⁴ |
| 300 | 3×10¹⁷ | −0.192 | +763 | +772 | +831 | +769 | +770 | 9.94×10¹⁴ |
| 300 | 10¹⁸ | −0.161 | +659 | +668 | +728 | +666 | +666 | 3.31×10¹⁵ |
| 300 | 3×10¹⁸ | −0.132 | +565 | +573 | +633 | +571 | +572 | 9.93×10¹⁵ |
| 300 | 10¹⁹ | −0.101 | +461 | +469 | +529 | +467 | +468 | 3.30×10¹⁶ |
| 300 | 3×10¹⁹ | −0.072 | +366 | +375 | +435 | +372 | +373 | 9.83×10¹⁶ |
| 300 | 10²⁰ | −0.039 | +262 | +271 | +331 | +269 | +270 | 3.19×10¹⁷ |
| 300 | 3×10²⁰ | −0.005 | +166 | +179 | +236 | +175 | +176 | 8.81×10¹⁷ |
| 300 | 10²¹ | +0.048 | +68 | +94 | +121 | +85 | +76 | 2.30×10¹⁸ |
| 600 | 10¹⁷ | −0.477 | +908 | +921 | +955 | +917 | +912 | 2.29×10¹⁴ |
| 600 | 3×10¹⁷ | −0.420 | +814 | +826 | +861 | +822 | +817 | 6.87×10¹⁴ |
| 600 | 10¹⁸ | −0.358 | +710 | +722 | +758 | +719 | +714 | 2.29×10¹⁵ |
| 600 | 3×10¹⁸ | −0.301 | +615 | +628 | +663 | +624 | +619 | 6.87×10¹⁵ |
| 600 | 10¹⁹ | −0.239 | +512 | +524 | +559 | +520 | +515 | 2.29×10¹⁶ |
| 600 | 3×10¹⁹ | −0.181 | +417 | +429 | +464 | +426 | +421 | 6.83×10¹⁶ |
| 600 | 10²⁰ | −0.117 | +313 | +325 | +360 | +322 | +316 | 2.24×10¹⁷ |
| 600 | 3×10²⁰ | −0.055 | +218 | +230 | +263 | +227 | +221 | 6.44×10¹⁷ |
| 600 | 10²¹ | +0.026 | +114 | +125 | +151 | +122 | +114 | 1.86×10¹⁸ |
| 900 | 10¹⁷ | −0.747 | +930 | +937 | +972 | +936 | +931 | 1.75×10¹⁴ |
| 900 | 3×10¹⁷ | −0.661 | +835 | +842 | +878 | +841 | +836 | 5.25×10¹⁴ |
| 900 | 10¹⁸ | −0.568 | +731 | +739 | +775 | +737 | +733 | 1.75×10¹⁵ |
| 900 | 3×10¹⁸ | −0.483 | +637 | +644 | +680 | +643 | +638 | 5.24×10¹⁵ |
| 900 | 10¹⁹ | −0.389 | +533 | +540 | +577 | +539 | +534 | 1.75×10¹⁶ |
| 900 | 3×10¹⁹ | −0.304 | +438 | +445 | +482 | +444 | +439 | 5.22×10¹⁶ |
| 900 | 10²⁰ | −0.208 | +334 | +341 | +378 | +340 | +335 | 1.72×10¹⁷ |
| 900 | 3×10²⁰ | −0.118 | +238 | +245 | +281 | +244 | +239 | 4.97×10¹⁷ |
| 900 | 10²¹ | −0.005 | +129 | +134 | +173 | +134 | +129 | 1.46×10¹⁸ |

With four different tenths of the k-points left out of the fit, the mean S at 300 K and 10¹⁹ holes per cm³ is +467.2, +467.5, +467.2 and +466.9.

With electrons, which are too heavy for band transport, so that these are formal values, BoltzTraP2's sums give the following, with S in μV/K:

| T (K) | Net doping per cm³ | Fermi level into the band (eV) | S xx | S yy | S zz | Mean S | Mean S in the second model | σ/τ (S/(m s)) |
| --- | --- | --- | --- | --- | --- | --- | --- | --- |
| 300 | 10¹⁷ | −0.211 | −805 | −841 | −781 | −838 | −856 | 4.59×10¹⁴ |
| 300 | 3×10¹⁷ | −0.183 | −710 | −746 | −686 | −744 | −761 | 1.38×10¹⁵ |
| 300 | 10¹⁸ | −0.152 | −606 | −643 | −582 | −640 | −657 | 4.59×10¹⁵ |
| 300 | 3×10¹⁸ | −0.123 | −512 | −548 | −487 | −545 | −563 | 1.38×10¹⁶ |
| 300 | 10¹⁹ | −0.092 | −408 | −444 | −383 | −441 | −459 | 4.58×10¹⁶ |
| 300 | 3×10¹⁹ | −0.063 | −312 | −348 | −287 | −346 | −363 | 1.37×10¹⁷ |
| 300 | 10²⁰ | −0.029 | −207 | −242 | −179 | −239 | −257 | 4.47×10¹⁷ |
| 300 | 3×10²⁰ | +0.008 | −108 | −138 | −72 | −136 | −153 | 1.26×10¹⁸ |
| 300 | 10²¹ | +0.084 | −75 | +16 | +34 | +13 | +16 | 2.56×10¹⁸ |
| 600 | 10¹⁷ | −0.454 | −874 | −852 | −817 | −852 | −858 | 3.19×10¹⁴ |
| 600 | 3×10¹⁷ | −0.397 | −779 | −757 | −723 | −758 | −763 | 9.55×10¹⁴ |
| 600 | 10¹⁸ | −0.335 | −675 | −653 | −619 | −654 | −660 | 3.18×10¹⁵ |
| 600 | 3×10¹⁸ | −0.278 | −581 | −558 | −524 | −559 | −565 | 9.54×10¹⁵ |
| 600 | 10¹⁹ | −0.215 | −477 | −454 | −420 | −455 | −461 | 3.17×10¹⁶ |
| 600 | 3×10¹⁹ | −0.157 | −383 | −359 | −325 | −360 | −365 | 9.45×10¹⁶ |
| 600 | 10²⁰ | −0.092 | −280 | −252 | −219 | −253 | −258 | 3.06×10¹⁷ |
| 600 | 3×10²⁰ | −0.026 | −191 | −149 | −119 | −151 | −154 | 8.39×10¹⁷ |
| 600 | 10²¹ | +0.076 | −108 | −11 | −14 | −17 | −10 | 1.75×10¹⁸ |
| 900 | 10¹⁷ | −0.708 | −904 | −860 | −844 | −863 | −863 | 2.24×10¹⁴ |
| 900 | 3×10¹⁷ | −0.623 | −809 | −766 | −750 | −768 | −768 | 6.72×10¹⁴ |
| 900 | 10¹⁸ | −0.529 | −706 | −662 | −646 | −664 | −665 | 2.24×10¹⁵ |
| 900 | 3×10¹⁸ | −0.444 | −611 | −567 | −551 | −570 | −570 | 6.72×10¹⁵ |
| 900 | 10¹⁹ | −0.350 | −507 | −463 | −447 | −466 | −466 | 2.23×10¹⁶ |
| 900 | 3×10¹⁹ | −0.264 | −413 | −368 | −352 | −370 | −370 | 6.64×10¹⁶ |
| 900 | 10²⁰ | −0.167 | −309 | −262 | −247 | −264 | −264 | 2.14×10¹⁷ |
| 900 | 3×10²⁰ | −0.072 | −215 | −160 | −150 | −163 | −162 | 5.85×10¹⁷ |
| 900 | 10²¹ | +0.059 | −107 | −31 | −41 | −37 | −29 | 1.28×10¹⁸ |

With four different tenths of the k-points left out of the fit, the mean S at 300 K and 10¹⁹ electrons per cm³ is −441.0, −441.0, −441.1 and −441.1.

### Limits

The error bar on a Seebeck coefficient from the bands alone is its largest change when a tenth of the k-points is left out of the fit. That covers the sampling alone, and not the functional or the model. Spin–orbit coupling is left out of F3-2, though heavy elements make up much of a band edge in the run that relaxed the cell, so that side's mass is uncertain. No power factor is given for holes. The holes' conductivity mass is over 3 electron masses, so they would go only about an atomic spacing between collisions, and band transport doesn't describe them. No power factor is given for electrons. The electrons' conductivity mass is over 3 electron masses, so they would go only about an atomic spacing between collisions, and band transport doesn't describe them. The holes are so heavy that they may hop, and the Seebeck coefficient of a band then doesn't apply. The electrons are so heavy that they may hop, and the Seebeck coefficient of a band then doesn't apply. The bands are taken as rigid, and as they are at 0 K. Whether the crystal can be doped so far, or survives these temperatures, isn't decided here.
